# Simulated properties of SrCoCu3O4, polymorph S108

The nominal charges in SrCoCu3O4 are Sr +2, Co +3, Cu +1 and O -2. A structure search gave the polymorphs and their orderings their names. “The learned potential” is the interatomic potential of that search. PET-MAD and PET-OMat are open learned potentials, and are named wherever they're used. Our DFT code, like VASP, is a plane-wave DFT code. These logs supplement a report on the compound, whose other calculations supply the inputs that aren't derived here.

S108, an ordered state, as relaxed in r²SCAN+rVV10 with no U, in fractional coordinates:
P1; a 6.215, b 6.413, c 12.846, α 90.4, β 90.1, γ 90.4
Sr 0.696 0.750 0.503
Sr 0.195 0.425 0.688
Sr 0.695 0.754 0.006
Sr 0.042 0.395 0.192
Co 0.670 0.231 0.622
Co 0.167 0.620 0.919
Co 0.590 0.212 0.108
Co 0.159 0.612 0.417
Cu 0.356 0.203 0.914
Cu 0.416 0.910 0.771
Cu 0.928 0.941 0.760
Cu 0.715 0.596 0.753
Cu 0.857 0.225 0.908
Cu 0.215 0.913 0.598
Cu 0.423 0.214 0.421
Cu 0.373 0.945 0.275
Cu 0.874 0.895 0.258
Cu 0.549 0.598 0.255
Cu 0.927 0.208 0.421
Cu 0.189 0.897 0.105
O 0.116 0.333 0.871
O 0.408 0.093 0.662
O 0.611 0.117 0.965
O 0.077 0.678 0.550
O 0.915 0.713 0.844
O 0.932 0.137 0.659
O 0.576 0.500 0.636
O 0.420 0.685 0.858
O 0.174 0.324 0.373
O 0.328 0.124 0.163
O 0.673 0.126 0.478
O 0.078 0.657 0.052
O 0.908 0.668 0.340
O 0.838 0.065 0.148
O 0.660 0.482 0.139
O 0.415 0.725 0.366
Sr has 5 or 6 O at 2.44–2.84 Å; Co has 4 O at 1.80–1.97 Å; Cu has 2 O at 1.80–1.87 Å; Cu–Cu contacts of 2.49–2.50 Å.
By those neighbours, the Sr polyhedra share corners and edges with one another and form sheets; no two Co share an anion; the Cu polyhedra share corners with one another and form isolated groups and chains. All the bonds between cations and anions together form a three-dimensional network.

A calculation below may use another cell or other axes, or relax the structure again.

## Magnetism of SrCoCu3O4, polymorph S108

These runs look for the magnetic ground state. They fix a Hubbard U, try several fillings of the open shells, and go on to compare spin orders where there are any to compare.

Starting structure, polymorph S108, as r²SCAN+rVV10 relaxed it
atoms  volume (Å³ an atom)
36     14.220

Our DFT code, linear response in r²SCAN+U, polymorph S108, in a first state, with U in = Co 4.0 eV, cell repeated 2×1×1
Crystal: 72 atoms, lattice volume = 1023.812 Å³
Co (atom 16 and its equivalents): n₀ = 7.0027, χ₀ = -0.3363 eV⁻¹, χ = -0.1217 eV⁻¹, U = 5.246 eV
Co (atom 17 and its equivalents): n₀ = 7.0092, χ₀ = -0.3443 eV⁻¹, χ = -0.1220 eV⁻¹, U = 5.290 eV
Co (atom 18 and its equivalents): n₀ = 7.0198, χ₀ = -0.3807 eV⁻¹, χ = -0.1258 eV⁻¹, U = 5.321 eV
Co (atom 19 and its equivalents): n₀ = 7.0379, χ₀ = -0.3854 eV⁻¹, χ = -0.1240 eV⁻¹, U = 5.467 eV

Our DFT code, linear response in r²SCAN+U, polymorph S108, in the lowest state of an earlier search, with U in = Co 5.33 eV, cell repeated 2×1×1
Crystal: 72 atoms, lattice volume = 1023.812 Å³
Co (atom 16 and its equivalents): n₀ = 7.2262, χ₀ = -0.1015 eV⁻¹, χ = -0.0616 eV⁻¹, U = 6.367 eV
Co (atom 17 and its equivalents): n₀ = 7.2331, χ₀ = -0.1020 eV⁻¹, χ = -0.0620 eV⁻¹, U = 6.310 eV
Co (atom 18 and its equivalents): n₀ = 7.2258, χ₀ = -0.1004 eV⁻¹, χ = -0.0612 eV⁻¹, U = 6.373 eV
Co (atom 19 and its equivalents): n₀ = 7.2300, χ₀ = -0.0993 eV⁻¹, χ = -0.0610 eV⁻¹, U = 6.326 eV

Our DFT code, linear response in r²SCAN+U, polymorph S108, in the lowest state of the search below, with U in = Co 6.34 eV, cell repeated 2×1×1
Crystal: 72 atoms, lattice volume = 1023.812 Å³
Co (atom 16 and its equivalents): n₀ = 7.2105, χ₀ = -0.0838 eV⁻¹, χ = -0.0553 eV⁻¹, U = 6.169 eV
Co (atom 17 and its equivalents): n₀ = 7.2167, χ₀ = -0.0844 eV⁻¹, χ = -0.0557 eV⁻¹, U = 6.106 eV
Co (atom 18 and its equivalents): n₀ = 7.2105, χ₀ = -0.0828 eV⁻¹, χ = -0.0548 eV⁻¹, U = 6.173 eV
Co (atom 19 and its equivalents): n₀ = 7.2141, χ₀ = -0.0818 eV⁻¹, χ = -0.0546 eV⁻¹, U = 6.103 eV



Occupation-matrix control in r²SCAN+U, polymorph S108, Co with 7 electrons: 12 of 12 starts converged (the shell has 10 high-spin fillings), and the lowest 10 are listed
start                            above lowest (eV an ion)  gap (eV)  moments (μB)
↑ z2 xz yz x2-y2 xy, ↓ z2 xy     0.0000                    0.00      Co |m| 2.36 to 2.38 Cu |m| 0.10 to 0.28
↑ z2 yz x2-y2 xy, ↓ z2 yz x2-y2  0.0000                    0.00      Co |m| 2.36 to 2.38 Cu |m| 0.10 to 0.28
↑ z2 xz yz x2-y2 xy, ↓ z2 x2-y2  0.0001                    0.00      Co |m| 2.36 to 2.38 Cu |m| 0.10 to 0.28
↑ z2 xz yz x2-y2 xy, ↓ z2 yz     0.0578                    0.00      O |m| 0.00 to 0.10 Co |m| 2.38 to 2.42 Cu |m| 0.04 to 0.26
↑ z2 xz yz x2-y2 xy, ↓ x2-y2 xy  0.0578                    0.00      O |m| 0.00 to 0.10 Co |m| 2.38 to 2.42 Cu |m| 0.04 to 0.26
↑ z2 xz yz x2-y2 xy, ↓ z2 xz     0.0578                    0.00      O |m| 0.00 to 0.10 Co |m| 2.38 to 2.42 Cu |m| 0.04 to 0.26
↑ z2 xz yz x2-y2 xy, ↓ yz x2-y2  0.0578                    0.00      O |m| 0.00 to 0.10 Co |m| 2.38 to 2.42 Cu |m| 0.04 to 0.26
↑ z2 xz yz x2-y2 xy, ↓ yz xy     0.0578                    0.00      O |m| 0.00 to 0.10 Co |m| 2.38 to 2.42 Cu |m| 0.04 to 0.26
↑ z2 xz yz x2-y2 xy, ↓ xz xy     0.0578                    0.00      O |m| 0.00 to 0.10 Co |m| 2.38 to 2.42 Cu |m| 0.04 to 0.26
↑ z2 xz yz x2-y2 xy, ↓ xz yz     0.0578                    0.00      O |m| 0.00 to 0.10 Co |m| 2.38 to 2.42 Cu |m| 0.04 to 0.26

The routes to the ground state at that U, polymorph S108. Each is named for its start, which the run is free to leave. The fillings tried have the nominal charge's count of electrons, or one within an electron of it. Where none of them beat the state that the search began with, an element's lowest filling is that state's
route                          E (eV)         gap (eV)  moments (μB)
lowest of all                  -123413.56132  0.0       Co +2.36,+2.36,+2.37,+2.38 Cu |m| 0.10 to 0.28
each element's lowest filling  -123413.56131  0.0       Co +2.36,+2.36,+2.37,+2.38 Cu |m| 0.10 to 0.28
Our code's search              -123413.56131  0.0       Co +2.36,+2.36,+2.37,+2.38 Cu |m| 0.10 to 0.28
U-ramping                      not converged            none

Unlike fillings after relaxation of the cell and atoms in r²SCAN+U+D4, polymorph S108. The spin orders are calculated on filling 1
state                      atoms  volume (Å³ an atom)  space group  E (eV)         gap (eV)  moments (μB)
filling 1                  36     14.397               P1           -123418.83209  0.056     O |m| 0.00 to 0.14 Co +2.52,+2.51,+2.51,+2.52 Cu |m| 0.01 to 0.48
filling 2 (stopped short)  36     14.22                P1           -123416.30394  0.0       O |m| 0.00 to 0.17 Co +2.38,+2.70,+2.37,+2.36 Cu |m| 0.05 to 0.28

The primitive cell to which the supercells and wavevectors below refer, and its spins, polymorph S108
a =   6.1480  -0.2589  -0.1794  (Å; length 6.156)
b =  -0.1777   6.4760   0.0173  (Å; length 6.479)
c =  -0.3500   0.2359  13.0433  (Å; length 13.050)
element  fractional position   moment (μB)
Co       0.6497 0.7815 0.3923  +2.52
Co       0.1610 0.3977 0.0882  +2.51
Co       0.6190 0.7835 0.8849  +2.51
Co       0.1311 0.3878 0.5828  +2.52

Collinear spin orders in r²SCAN+U, polymorph S108: the lowest 14 of 36, each against parallel spins in its own supercell (rows of the matrix on the primitive cell)
supercell    spins     above parallel (meV a primitive cell)  gap (eV)
100/020/001  uudddduu  22.730                                 0.16
100/010/002  uudddduu  23.548                                 0.07
100/010/002  uuuuduuu  24.422                                 0.06
100/010/002  uduududd  25.562                                 0.18
100/011/002  uuuddddu  25.697                                 0.15
100/010/002  uuuudddd  26.805                                 0.07
100/011/002  uuuudddd  44.338                                 0.14
100/011/002  uudddduu  47.015                                 0.15
100/011/002  udddduuu  47.762                                 0.12
100/010/001  uddd      48.704                                 0.14
100/010/001  uudd      50.378                                 0.08
100/010/001  uduu      52.198                                 0.17
100/010/001  uuud      54.810                                 0.07
100/010/001  uddu      56.875                                 0.19

The order that is called the lowest from here on, polymorph S108
uuuu in 100/010/001

Heisenberg fit, E = −Σ J s·s′ over pairs of unit spins within 7.3 Å, polymorph S108: 36 orders, rms energy 112.892 meV, rms miss of an order that is left out 6.202 meV
pair   distance (Å)  pairs a cell  J (meV)  error (meV)
Co–Co  4.56–4.56     1             0.755    0.779
Co–Co  4.63–4.63     1             -0.395   0.758
Co–Co  4.73–4.73     1             0.860    0.773
Co–Co  4.93–4.93     1             0.284    0.778
Co–Co  5.32–5.32     1             1.959    0.765
Co–Co  5.39–5.40     2             0.801    0.457
Co–Co  5.62–5.62     1             11.843   0.767
Co–Co  5.80–5.80     1             0.871    0.767
Co–Co  5.90–5.92     3             9.695    0.377
Co–Co  6.16–6.16     4             12.411   0.192
Co–Co  6.29–6.31     2             3.639    0.507
Co–Co  6.35–6.37     2             0.396    0.478
Co–Co  6.44–6.48     6             0.338    0.174
Co–Co  6.59–6.61     2             -0.319   0.454

Our DFT code, HSE06, polymorph S108, the lowest order, run in supercell 100/020/001
Crystal: 72 atoms, lattice volume = 1036.582 Å³
Magnetization: 16.0000 μB (440.0000 up, 424.0000 down)
Absolute magnetization: 30.5605 μB (∫|ρ↑−ρ↓|, with the PAW one-centre terms)
E sigma→0 (E₀):  -246505.634897 eV

Our DFT code, HSE06, polymorph S108, a rival (uudddduu in 100/020/001), run in supercell 100/020/001
Crystal: 72 atoms, lattice volume = 1036.582 Å³
Magnetization: 0.0000 μB (432.0000 up, 432.0000 down)
Absolute magnetization: 30.4445 μB (∫|ρ↑−ρ↓|, with the PAW one-centre terms)
E sigma→0 (E₀):  -246505.622766 eV

Classical Monte Carlo on the fitted couplings, without anisotropy, polymorph S108. The order parameter m is the root of the spins' share in their strongest wavevector, and the other columns are the largest cell's. χ is from the net moment's mean square with nothing subtracted, so in a cell with a net moment it grows with the cell
T (K)  m, 288 spins  m, 1024 spins  m, 3456 spins  C (k_B a spin)  χ (μB/T a spin)  net moment / saturation  wavevector
40     0.894         0.888          0.885          1.04            96               0.885                    0 0 0
50     0.866         0.857          0.853          0.98            71.3             0.853                    0 0 0
65.7   0.817         0.806          0.799          1.38            47.6             0.798                    0 0 0
81.2   0.764         0.748          0.736          1.34            32.6             0.735                    0 0 0
108    0.642         0.608          0.600          1.77            16.3             0.599                    0 0 0
143    0.365         0.245          0.173          1.62            0.584            0.121                    0 0.083 0.833
177    0.282         0.168          0.101          0.61            0.0654           0.044                    0 0.083 0.833
235    0.247         0.144          0.084          0.29            0.0193           0.028                    0 0.167 0.667
300    0.236         0.136          0.079          0.13            0.0112           0.025                    0 0.083 0

Peaks in that Monte Carlo, polymorph S108
spins  peak of m's variance (K)  maximum of smoothed C (K)  its height (k_B a spin)
288    132.56                    124                        1.78
1024   131.85                    124                        1.99
3456   130.83                    108                        1.62
peak of m's variance for 8 sets of couplings drawn from the fit's errors, each cooled through half as many temperatures, 288 spins (K): 130.55, 137.41, 139.29, 129.28, 127.88, 129.32, 136.48, 130.15
their standard deviation (K): 4.43
m at the lowest temperature (2 K), from the smallest cell to the largest: 0.995, 0.995, 0.995
the largest cell's strongest wavevector at the 54 temperatures below the peak: 0 0 0 at 54
its highest m there: 0.995

The lowest order after its own relaxation in r²SCAN+U+D4, polymorph S108
state         atoms  volume (Å³ an atom)  space group  E (eV)         gap (eV)  moments (μB)
lowest order  36     14.397               P1           -123418.83242  0.055     O |m| 0.00 to 0.14 Co +2.52,+2.51,+2.51,+2.52 Cu |m| 0.01 to 0.48



Our DFT code, the lowest of the runs with spin–orbit coupling, polymorph S108. Fully relativistic potentials give this energy a zero of its own.
r²SCAN+U gives a shell that isn't half full too little orbital moment, in an f shell by several times, so its orbital and total moments here are unreliable
Magnetization: |M| = 8.0106 μB,  M = (+7.3547, +0.4045, +3.1486) μB
E sigma→0 (E₀):  -123371.869513 eV
--- Hubbard shell moments (per corrected site; Tr N in electrons; μ in μ_B) ---
  shell 0 (Co): Tr N=7.1908  μ_S=(+2.5163, +0.1387, +1.0795)  μ_L=(+0.0868, +0.0119, +0.0341)  μ=(+2.6030, +0.1506, +1.1136)
  shell 1 (Co): Tr N=7.1905  μ_S=(+2.5153, +0.1386, +1.0788)  μ_L=(+0.0881, +0.0042, +0.0422)  μ=(+2.6034, +0.1429, +1.1209)
  shell 2 (Co): Tr N=7.1881  μ_S=(+2.5151, +0.1392, +1.0792)  μ_L=(+0.0877, +0.0039, +0.0346)  μ=(+2.6028, +0.1431, +1.1138)
  shell 3 (Co): Tr N=7.1924  μ_S=(+2.5179, +0.1389, +1.0803)  μ_L=(+0.0890, +0.0048, +0.0410)  μ=(+2.6069, +0.1437, +1.1213)

On the structure relaxed in HSE06+D4, polymorph S108 (36 atoms, P1, 14.244 Å³ an atom). The gaps are between the points of a coarse k-mesh, and so are upper limits
method and order          E (eV)         gap (eV)  net moment (μB)  moments (μB)
HSE06+D4, lowest order    -123260.65367  1.42      8.0              Co +2.42,+2.41,+2.41,+2.43 Cu |m| 0.01 to 0.62
HSE06+D4, parallel spins  -123260.65367  1.42      8.0              Co +2.42,+2.41,+2.41,+2.43 Cu |m| 0.01 to 0.62
before its relaxations r²SCAN+U gave this order next to no gap, so these gaps come from the relaxations, from the exact exchange or from the coarse mesh

The lowest order's own cell after that relaxation, and its moments over 0.3 μB, polymorph S108
a =   6.1459  -0.2655  -0.1929  (Å; length 6.155)
b =  -0.1846   6.4597   0.0432  (Å; length 6.462)
c =  -0.3794   0.2872  12.9454  (Å; length 12.954)
element  fractional position   moment (μB)
Co       0.6475 0.7836 0.3910  +2.42
Co       0.1589 0.3966 0.0883  +2.41
Co       0.6223 0.7849 0.8854  +2.41
Co       0.1287 0.3846 0.5844  +2.43
Cu       0.6487 0.4224 0.2286  -0.61
Cu       0.1365 0.0662 0.4039  -0.62
Cu       0.5793 0.4005 0.7198  -0.60
Cu       0.1425 0.0604 0.9022  -0.60

### Limits

An order is the lowest only among the collinear ones that were tried, and on the one state of the open shells that they started from. Any temperature is for classical spins with fitted couplings. For an open f shell that isn't half filled, those leave out the shell's large anisotropy, and the temperature is no prediction.

## Charges and bonding of SrCoCu3O4 in polymorph S108

It is one ordered structure, in space group P1.

Bader's analysis divides space at the surfaces across which the electron density has no gradient, so that each nucleus has a basin. The basins were found in the density of all electrons, rebuilt from the projector-augmented waves, with the weights of Yu and Trinkle in critic2. The smooth valence density was then added up in them, since a grid can't resolve the cusps at the nuclei.

The cell has 36 atoms, and these vectors in Å, which fix the axes x, y and z and all fractional coordinates: a₁ = (6.2146, -0.0221, -0.0017); a₂ = (0.0650, 6.4120, -0.0712); a₃ = (0.0188, 0.0529, 12.8455). The density is that of r²SCAN+rVV10 in VASP at 600 eV, on a 3×3×2 mesh of k-points, and is tabulated on a grid of 108×108×216 points. A Hubbard U − J of 4 eV on the d shell of Co is added, as calculated in VASP for this composition, chosen within the range tried to match half of HSE06's gap, and the structure is kept as it was relaxed, without a U and with the relaxation's own spins. The spins are in the lowest collinear order that was found for a cell of 36 atoms, with all parallel.

```
       N       E                     dE             d eps       ncg     rms          rms(c)
DAV:   1     0.736254276558E+04    0.73625E+04   -0.16163E+05 12292   0.306E+03
DAV:   2     0.140110423712E+04   -0.59614E+04   -0.55403E+04 12520   0.104E+03
DAV:   3    -0.181283971930E+03   -0.15824E+04   -0.14710E+04 16594   0.638E+02
DAV:   4    -0.491016172987E+03   -0.30973E+03   -0.27673E+03 16692   0.327E+02
DAV:   5    -0.556150096857E+03   -0.65134E+02   -0.61588E+02 16800   0.212E+02
DAV:   6    -0.571684753758E+03   -0.15535E+02   -0.14932E+02 16800   0.764E+01    0.811E+01
DAV:   7    -0.384979051597E+03    0.18671E+03   -0.25888E+02 15216   0.338E+02    0.474E+01
DAV:   8    -0.387090561871E+03   -0.21115E+01   -0.82212E+01 16800   0.719E+01    0.332E+01
DAV:   9    -0.388349591675E+03   -0.12590E+01   -0.18456E+01 14968   0.105E+02    0.273E+01
DAV:  10    -0.389106789020E+03   -0.75720E+00   -0.15843E+01 16448   0.409E+01    0.150E+01
DAV:  11    -0.389112104651E+03   -0.53156E-02   -0.44103E+00 16096   0.630E+01    0.833E+00
DAV:  12    -0.389352704812E+03   -0.24060E+00   -0.18699E+00 16352   0.220E+01    0.500E+00
DAV:  13    -0.389504459340E+03   -0.15175E+00   -0.67652E-01 16768   0.104E+01    0.279E+00
DAV:  14    -0.389527602733E+03   -0.23143E-01   -0.24262E-01 16160   0.894E+00    0.175E+00
DAV:  15    -0.389542689002E+03   -0.15086E-01   -0.52289E-02 16800   0.205E+00    0.157E+00
DAV:  16    -0.389553655642E+03   -0.10967E-01   -0.17930E-02 16752   0.206E+00    0.118E+00
DAV:  17    -0.389565367727E+03   -0.11712E-01   -0.13976E-02 16416   0.221E+00    0.495E-01
DAV:  18    -0.389568798043E+03   -0.34303E-02   -0.65166E-03 16176   0.166E+00    0.359E-01
DAV:  19    -0.389569819036E+03   -0.10210E-02   -0.24576E-03 16616   0.707E-01    0.263E-01
DAV:  20    -0.389571462545E+03   -0.16435E-02   -0.14470E-03 15352   0.112E+00    0.180E-01
DAV:  21    -0.389572415520E+03   -0.95298E-03   -0.79284E-04 16040   0.515E-01    0.153E-01
DAV:  22    -0.389573968620E+03   -0.15531E-02   -0.72291E-04 14312   0.990E-01    0.113E-01
DAV:  23    -0.389574859164E+03   -0.89054E-03   -0.83606E-04 14536   0.787E-01    0.981E-02
DAV:  24    -0.389575287837E+03   -0.42867E-03   -0.38285E-04 12416   0.437E-01    0.971E-02
DAV:  25    -0.389575769891E+03   -0.48205E-03   -0.21711E-04 10688   0.572E-01    0.804E-02
DAV:  26    -0.389576215662E+03   -0.44577E-03   -0.55263E-04 13176   0.581E-01    0.616E-02
DAV:  27    -0.389576545863E+03   -0.33020E-03   -0.35678E-04 11264   0.473E-01    0.561E-02
DAV:  28    -0.389576750242E+03   -0.20438E-03   -0.11715E-04  8992   0.319E-01    0.499E-02
DAV:  29    -0.389577116260E+03   -0.36602E-03   -0.41754E-04 11096   0.664E-01    0.446E-02
DAV:  30    -0.389577469022E+03   -0.35276E-03   -0.80695E-04 13176   0.736E-01    0.403E-02
DAV:  31    -0.389577672976E+03   -0.20395E-03   -0.26636E-04 10920   0.442E-01    0.347E-02
DAV:  32    -0.389577808378E+03   -0.13540E-03   -0.15400E-04  9248   0.303E-01    0.310E-02
DAV:  33    -0.389577966937E+03   -0.15856E-03   -0.18933E-04  9336   0.489E-01    0.284E-02
DAV:  34    -0.389578105531E+03   -0.13859E-03   -0.40847E-04 10872   0.356E-01    0.259E-02
DAV:  35    -0.389578235209E+03   -0.12968E-03   -0.22253E-04 10040   0.539E-01    0.240E-02
DAV:  36    -0.389578359360E+03   -0.12415E-03   -0.45966E-04 10552   0.447E-01    0.221E-02
DAV:  37    -0.389578439031E+03   -0.79671E-04   -0.21209E-04  9616   0.267E-01    0.196E-02
DAV:  38    -0.389578504455E+03   -0.65425E-04   -0.15248E-04  9000   0.390E-01    0.172E-02
DAV:  39    -0.389578563944E+03   -0.59489E-04   -0.25398E-04  9720   0.304E-01    0.145E-02
DAV:  40    -0.389578605391E+03   -0.41447E-04   -0.16067E-04  8896   0.214E-01    0.125E-02
DAV:  41    -0.389578630644E+03   -0.25253E-04   -0.11003E-04  8320   0.120E-01    0.120E-02
DAV:  42    -0.389578638712E+03   -0.80685E-05   -0.58860E-05  7848   0.679E-02
   1 F= -.38957864E+03 E0= -.38957864E+03  d E =-.858260E-90  mag=    16.0001
```

This is critic2's table, with the atoms in order of atomic number. Volumes are in bohr³, each of 0.14818 Å³. The last column has the valence electrons in each basin, and the columns cp, ncp and mult, which label the sites, aren't used. Nor are Pop and Lap, the sums of the whole density and its Laplacian, which the cusps spoil.

```
* Integrated atomic properties
# Integrable properties 1 to 4
# Id   cp   ncp   Name  Z   mult     Volume            Pop             Lap          electrons
  1    1    1      O    8   --   8.33310410E+01  9.21311838E+00 -1.10834099E-01  7.19614007E+00
  2    2    2      O    8   --   8.58650644E+01  9.33328801E+00  6.94433686E-02  7.20632730E+00
  3    3    3      O    8   --   8.36139455E+01  9.20570133E+00  2.82306503E-01  7.20751449E+00
  4    4    4      O    8   --   9.84587806E+01  9.26374237E+00  3.16069112E-01  7.25712395E+00
  5    5    5      O    8   --   8.42737065E+01  9.22726974E+00 -3.20721342E-02  7.21125576E+00
  6    6    6      O    8   --   9.19150123E+01  9.18792067E+00  1.69407556E-01  7.20135653E+00
  7    7    7      O    8   --   9.71009036E+01  9.26043171E+00 -3.23440645E-02  7.25977043E+00
  8    8    8      O    8   --   9.45603755E+01  9.22823383E+00  2.47157494E-02  7.22175272E+00
  9    9    9      O    8   --   8.34250841E+01  9.20499165E+00  6.90610779E-01  7.19783070E+00
  10   10   10     O    8   --   8.77246626E+01  9.17835309E+00  2.08525699E-02  7.19855083E+00
  11   11   11     O    8   --   8.49685588E+01  9.19927246E+00 -2.63114050E-01  7.20673312E+00
  12   12   12     O    8   --   9.88720769E+01  9.24599126E+00 -1.51127240E-01  7.24424331E+00
  13   13   13     O    8   --   9.19308737E+01  9.24367260E+00 -2.15319930E-02  7.23969931E+00
  14   14   14     O    8   --   9.38522497E+01  9.25016890E+00  3.95882326E-03  7.23449682E+00
  15   15   15     O    8   --   9.93977822E+01  9.29616553E+00 -3.19085170E-01  7.25171516E+00
  16   16   16     O    8   --   8.55065699E+01  9.22455600E+00  7.75975960E-02  7.20376964E+00
  17   17   17     Co   27  --   6.67591692E+01  2.46580033E+01  9.04673257E-04  1.54228796E+01
  18   18   18     Co   27  --   6.73978844E+01  2.55611000E+01  3.64746014E-01  1.54284927E+01
  19   19   19     Co   27  --   6.62198113E+01  2.58734127E+01  2.06459146E-03  1.54175950E+01
  20   20   20     Co   27  --   6.63573234E+01  2.71691203E+01 -1.04448358E+00  1.54284637E+01
  21   21   21     Cu   29  --   1.16008039E+02  2.73797698E+01 -5.69457925E-02  1.04462017E+01
  22   22   22     Cu   29  --   9.79354188E+01  2.77876367E+01  1.29876738E-01  1.04439139E+01
  23   23   23     Cu   29  --   9.85197327E+01  2.82449192E+01 -1.87251417E-01  1.04391589E+01
  24   24   24     Cu   29  --   1.00671399E+02  2.73621580E+01  1.82899925E-02  1.04151178E+01
  25   25   25     Cu   29  --   1.17695732E+02  2.77078184E+01  2.58579352E-02  1.04332036E+01
  26   26   26     Cu   29  --   1.01655073E+02  2.77074428E+01  1.09465231E-01  1.04106600E+01
  27   27   27     Cu   29  --   1.13809477E+02  2.87003434E+01 -1.64478965E-02  1.04352560E+01
  28   28   28     Cu   29  --   9.69757923E+01  2.77084284E+01 -8.81835959E-02  1.04478654E+01
  29   29   29     Cu   29  --   1.02289817E+02  2.73565082E+01 -3.65790598E-02  1.04558647E+01
  30   30   30     Cu   29  --   1.06112066E+02  2.76661352E+01  4.13632617E-03  1.04173987E+01
  31   31   31     Cu   29  --   1.19431451E+02  2.81156739E+01 -1.31174629E-01  1.04440257E+01
  32   32   32     Cu   29  --   1.06037936E+02  2.75056415E+01  1.50727117E-03  1.04245123E+01
  33   33   33     Sr   38  --   1.17456859E+02  3.55122254E+01  3.19217413E-01  8.39013475E+00
  34   34   34     Sr   38  --   1.15196048E+02  3.54729382E+01 -1.45275485E-01  8.38786689E+00
  35   35   35     Sr   38  --   1.16796281E+02  3.55780564E+01 -3.02145151E-02  8.38773013E+00
  36   36   36     Sr   38  --   1.16392225E+02  3.48534061E+01  3.56364763E-02  8.38537959E+00
------------------------------------------------------------------------------------------------
  Sum                            3.45451422E+03  7.25683615E+02 -1.82353646E-11  3.36000001E+02
```

critic2 took 6.5 s, reading the grids included, with 16 threads (AMD EPYC).

The basins hold 336.000 of the cell's 336 valence electrons, and fill 511.91 of its 511.91 Å³. An atom's charge is the valence count that the calculation gives it, less the electrons N in its basin. Its radius is that of a sphere of the basin's volume.

The moments are sums of VASP's spin density in soft-edged spheres round the atoms, as large as can be without overlapping (radii O 0.82 Å, Co 0.82 Å). They miss the spin between the spheres, so they can lie below VASP's projected moments.

| Site | Atoms | Fractional position | Valence | N | Charge (e) | Volume (Å³) | Radius (Å) | Moment in a sphere (μB) |
| --- | --- | --- | --- | --- | --- | --- | --- | --- |
| Sr1 | 1 | 0.696 0.250 0.497 | 10 | 8.390 | +1.610 | 17.41 | 1.61 | 0.00 |
| Sr2 | 1 | 0.195 0.575 0.312 | 10 | 8.388 | +1.612 | 17.07 | 1.60 | 0.00 |
| Sr3 | 1 | 0.695 0.246 0.994 | 10 | 8.388 | +1.612 | 17.31 | 1.60 | 0.00 |
| Sr4 | 1 | 0.042 0.605 0.808 | 10 | 8.385 | +1.615 | 17.25 | 1.60 | 0.00 |
| Co1 | 1 | 0.670 0.769 0.378 | 17 | 15.423 | +1.577 | 9.89 | 1.33 | +2.85 |
| Co2 | 1 | 0.167 0.380 0.081 | 17 | 15.428 | +1.572 | 9.99 | 1.34 | +2.85 |
| Co3 | 1 | 0.590 0.788 0.892 | 17 | 15.418 | +1.582 | 9.81 | 1.33 | +2.85 |
| Co4 | 1 | 0.159 0.388 0.583 | 17 | 15.428 | +1.572 | 9.83 | 1.33 | +2.84 |
| Cu1 | 1 | 0.356 0.797 0.086 | 11 | 10.446 | +0.554 | 17.19 | 1.60 | +0.04 |
| Cu2 | 1 | 0.416 0.090 0.229 | 11 | 10.444 | +0.556 | 14.51 | 1.51 | +0.08 |
| Cu3 | 1 | 0.928 0.059 0.240 | 11 | 10.439 | +0.561 | 14.60 | 1.52 | +0.08 |
| Cu4 | 1 | 0.715 0.404 0.247 | 11 | 10.415 | +0.585 | 14.92 | 1.53 | +0.09 |
| Cu5 | 1 | 0.857 0.775 0.092 | 11 | 10.433 | +0.567 | 17.44 | 1.61 | +0.03 |
| Cu6 | 1 | 0.215 0.087 0.402 | 11 | 10.411 | +0.589 | 15.06 | 1.53 | +0.09 |
| Cu7 | 1 | 0.423 0.786 0.579 | 11 | 10.435 | +0.565 | 16.86 | 1.59 | +0.04 |
| Cu8 | 1 | 0.373 0.055 0.725 | 11 | 10.448 | +0.552 | 14.37 | 1.51 | +0.07 |
| Cu9 | 1 | 0.874 0.105 0.742 | 11 | 10.456 | +0.544 | 15.16 | 1.54 | +0.09 |
| Cu10 | 1 | 0.549 0.402 0.745 | 11 | 10.417 | +0.583 | 15.72 | 1.55 | +0.07 |
| Cu11 | 1 | 0.927 0.792 0.579 | 11 | 10.444 | +0.556 | 17.70 | 1.62 | +0.04 |
| Cu12 | 1 | 0.189 0.103 0.895 | 11 | 10.425 | +0.575 | 15.71 | 1.55 | +0.08 |
| O1 | 1 | 0.116 0.667 0.129 | 6 | 7.196 | -1.196 | 12.35 | 1.43 | +0.10 |
| O2 | 1 | 0.408 0.907 0.338 | 6 | 7.206 | -1.206 | 12.72 | 1.45 | +0.12 |
| O3 | 1 | 0.611 0.883 0.035 | 6 | 7.207 | -1.207 | 12.39 | 1.44 | +0.10 |
| O4 | 1 | 0.077 0.322 0.450 | 6 | 7.257 | -1.257 | 14.59 | 1.52 | +0.19 |
| O5 | 1 | 0.915 0.287 0.156 | 6 | 7.211 | -1.211 | 12.49 | 1.44 | +0.11 |
| O6 | 1 | 0.932 0.863 0.341 | 6 | 7.201 | -1.201 | 13.62 | 1.48 | +0.22 |
| O7 | 1 | 0.576 0.500 0.364 | 6 | 7.260 | -1.260 | 14.39 | 1.51 | +0.18 |
| O8 | 1 | 0.420 0.315 0.142 | 6 | 7.222 | -1.222 | 14.01 | 1.50 | +0.21 |
| O9 | 1 | 0.174 0.676 0.627 | 6 | 7.198 | -1.198 | 12.36 | 1.43 | +0.11 |
| O10 | 1 | 0.328 0.876 0.837 | 6 | 7.199 | -1.199 | 13.00 | 1.46 | +0.14 |
| O11 | 1 | 0.673 0.874 0.522 | 6 | 7.207 | -1.207 | 12.59 | 1.44 | +0.10 |
| O12 | 1 | 0.078 0.343 0.948 | 6 | 7.244 | -1.244 | 14.65 | 1.52 | +0.19 |
| O13 | 1 | 0.908 0.332 0.660 | 6 | 7.240 | -1.240 | 13.62 | 1.48 | +0.17 |
| O14 | 1 | 0.838 0.935 0.852 | 6 | 7.234 | -1.234 | 13.91 | 1.49 | +0.18 |
| O15 | 1 | 0.660 0.518 0.861 | 6 | 7.252 | -1.252 | 14.73 | 1.52 | +0.19 |
| O16 | 1 | 0.415 0.275 0.634 | 6 | 7.204 | -1.204 | 12.67 | 1.45 | +0.14 |

For an error bar the charges were found again in r²SCAN+U with lighter settings: 500 eV, a 2×2×1 mesh, a grid of 90×90×180 points and no rVV10.

```
* Integrated atomic properties
# Integrable properties 1 to 4
# Id   cp   ncp   Name  Z   mult     Volume            Pop             Lap          electrons
  1    1    1      O    8   --   8.32189802E+01  9.19032587E+00  2.07397982E-01  7.19317554E+00
  2    2    2      O    8   --   8.58600269E+01  9.19047106E+00 -2.44724932E-01  7.20430064E+00
  3    3    3      O    8   --   8.36368758E+01  9.17431056E+00 -2.42921693E-02  7.20478760E+00
  4    4    4      O    8   --   9.83846583E+01  9.49976876E+00 -4.96342213E-01  7.25333094E+00
  5    5    5      O    8   --   8.42919303E+01  9.25546812E+00  4.95194522E-02  7.20972945E+00
  6    6    6      O    8   --   9.20307712E+01  9.17127546E+00  7.47815139E-02  7.19964534E+00
  7    7    7      O    8   --   9.71111131E+01  9.25636506E+00 -3.62407479E-01  7.25704187E+00
  8    8    8      O    8   --   9.45116221E+01  9.17589823E+00 -1.94030919E-02  7.21904476E+00
  9    9    9      O    8   --   8.34412861E+01  9.24403738E+00 -3.21238576E-01  7.19457998E+00
  10   10   10     O    8   --   8.77101366E+01  9.15699784E+00  3.48475728E-02  7.19456699E+00
  11   11   11     O    8   --   8.49644675E+01  9.18481999E+00  2.43342150E-01  7.20416104E+00
  12   12   12     O    8   --   9.88662798E+01  9.26233409E+00 -5.01395674E-02  7.24062622E+00
  13   13   13     O    8   --   9.19017652E+01  9.29517424E+00 -8.75653350E-02  7.23832283E+00
  14   14   14     O    8   --   9.38138244E+01  9.20316861E+00  3.28740230E-02  7.23384385E+00
  15   15   15     O    8   --   9.92724532E+01  9.22553090E+00 -1.99385919E-01  7.24733859E+00
  16   16   16     O    8   --   8.54667969E+01  9.21016383E+00 -2.30285948E-01  7.20016972E+00
  17   17   17     Co   27  --   6.68525555E+01  2.59070906E+01 -1.22009845E-01  1.54297226E+01
  18   18   18     Co   27  --   6.74786298E+01  2.45737410E+01 -7.56765235E-02  1.54360670E+01
  19   19   19     Co   27  --   6.62808089E+01  2.53864657E+01  5.52381709E-01  1.54243954E+01
  20   20   20     Co   27  --   6.64581673E+01  2.59336124E+01  7.03943226E-01  1.54363829E+01
  21   21   21     Cu   29  --   1.16028076E+02  2.73402955E+01 -1.74008365E-02  1.04496793E+01
  22   22   22     Cu   29  --   9.78995818E+01  2.75324039E+01  7.65688264E-02  1.04453633E+01
  23   23   23     Cu   29  --   9.85354653E+01  2.71407226E+01  2.14480577E-02  1.04410654E+01
  24   24   24     Cu   29  --   1.00523321E+02  2.69279352E+01 -2.69223712E-02  1.04147546E+01
  25   25   25     Cu   29  --   1.17769532E+02  2.75306544E+01 -3.95398201E-02  1.04353766E+01
  26   26   26     Cu   29  --   1.01547351E+02  2.73184899E+01  7.33491248E-02  1.04101421E+01
  27   27   27     Cu   29  --   1.13834537E+02  2.90829890E+01  2.26914728E-01  1.04382913E+01
  28   28   28     Cu   29  --   9.69706665E+01  2.70995343E+01 -7.86557414E-03  1.04489048E+01
  29   29   29     Cu   29  --   1.02278464E+02  2.69079848E+01  3.54784307E-02  1.04586536E+01
  30   30   30     Cu   29  --   1.06054658E+02  2.76861256E+01  4.32109912E-02  1.04171614E+01
  31   31   31     Cu   29  --   1.19324856E+02  2.74886756E+01  7.05996410E-02  1.04455962E+01
  32   32   32     Cu   29  --   1.06111215E+02  3.02298829E+01  3.63893083E-02  1.04260308E+01
  33   33   33     Sr   38  --   1.17505018E+02  3.47410993E+01  1.96118034E-01  8.38887603E+00
  34   34   34     Sr   38  --   1.15247413E+02  3.50097227E+01 -2.61441207E-02  8.38696782E+00
  35   35   35     Sr   38  --   1.16838701E+02  3.51464785E+01 -2.79120190E-01  8.38678866E+00
  36   36   36     Sr   38  --   1.16492218E+02  3.47583521E+01 -4.87002616E-02  8.38511816E+00
------------------------------------------------------------------------------------------------
  Sum                            3.45451422E+03  7.21438366E+02 -9.63919916E-12  3.36000003E+02
```

critic2 took 5.4 s, reading the grids included, with 16 threads (AMD EPYC).

Then they were found with those settings in the hybrid HSE06, with no U.

```
       N       E                     dE             d eps       ncg     rms          rms(c)
DAV:   1    -0.264496582486E+03   -0.26450E+03   -0.49076E+00  5708   0.533E+01    0.504E+00
DAV:   2    -0.264554408245E+03   -0.57826E-01   -0.40068E+00  5624   0.313E+01    0.675E+00
DAV:   3    -0.264626529554E+03   -0.72121E-01   -0.56737E-01  5884   0.755E+00    0.802E+00
DAV:   4    -0.264628346116E+03   -0.18166E-02   -0.21063E-01  5240   0.798E+00    0.682E+00
DAV:   5    -0.264629566021E+03   -0.12199E-02   -0.76886E-02  4644   0.336E+00    0.667E+00
DAV:   6    -0.264628860180E+03    0.70584E-03   -0.20382E-02  4460   0.173E+00    0.556E+00
DAV:   7    -0.264626657567E+03    0.22026E-02   -0.21106E-03  2236   0.136E+00    0.423E+00
DAV:   8    -0.264625669234E+03    0.98833E-03   -0.23435E-03  2224   0.729E-01    0.329E+00
DAV:   9    -0.264625254127E+03    0.41511E-03   -0.27121E-03  2348   0.603E-01    0.260E+00
DAV:  10    -0.264625172094E+03    0.82033E-04   -0.23171E-03  2100   0.673E-01    0.209E+00
DAV:  11    -0.264625281501E+03   -0.10941E-03   -0.22374E-03  2160   0.526E-01    0.172E+00
DAV:  12    -0.264625426635E+03   -0.14513E-03   -0.16567E-03  2048   0.599E-01    0.134E+00
DAV:  13    -0.264625571781E+03   -0.14515E-03   -0.12208E-03  1964   0.431E-01    0.109E+00
DAV:  14    -0.264625686499E+03   -0.11472E-03   -0.79084E-04  1836   0.497E-01
   1 F= -.26462569E+03 E0= -.26462569E+03  d E =-.595321E-94  mag=    16.0000
```

```
* Integrated atomic properties
# Integrable properties 1 to 4
# Id   cp   ncp   Name  Z   mult     Volume            Pop             Lap          electrons
  1    1    1      O    8   --   8.38974447E+01  9.19386208E+00  1.84924069E-01  7.19643122E+00
  2    2    2      O    8   --   8.65850934E+01  9.19352248E+00 -1.94241778E-01  7.20717675E+00
  3    3    3      O    8   --   8.43978212E+01  9.17763638E+00 -8.62556681E-03  7.20792213E+00
  4    4    4      O    8   --   9.87904062E+01  9.49692698E+00 -4.80835231E-01  7.25055528E+00
  5    5    5      O    8   --   8.49862002E+01  9.25876652E+00  8.09025444E-02  7.21285327E+00
  6    6    6      O    8   --   9.25499183E+01  9.16757857E+00  2.20623020E-02  7.19584537E+00
  7    7    7      O    8   --   9.75539275E+01  9.25385086E+00 -3.95818976E-01  7.25446197E+00
  8    8    8      O    8   --   9.50793427E+01  9.17352074E+00  4.75215148E-03  7.21651369E+00
  9    9    9      O    8   --   8.42235680E+01  9.24812133E+00 -3.32373603E-01  7.19853846E+00
  10   10   10     O    8   --   8.84075059E+01  9.15921027E+00  2.39151216E-02  7.19637289E+00
  11   11   11     O    8   --   8.57142766E+01  9.18992745E+00  2.29575105E-01  7.20898695E+00
  12   12   12     O    8   --   9.92510654E+01  9.25805805E+00 -4.34560351E-02  7.23636145E+00
  13   13   13     O    8   --   9.25244597E+01  9.29452280E+00 -7.26126043E-02  7.23775421E+00
  14   14   14     O    8   --   9.44686638E+01  9.20217889E+00  5.49952709E-02  7.23283322E+00
  15   15   15     O    8   --   9.96358453E+01  9.22338270E+00 -1.89883723E-01  7.24509433E+00
  16   16   16     O    8   --   8.62103738E+01  9.21255347E+00 -1.43162910E-01  7.20233030E+00
  17   17   17     Co   27  --   6.76920705E+01  2.59198141E+01 -9.70242945E-02  1.54419912E+01
  18   18   18     Co   27  --   6.83167259E+01  2.45856659E+01 -6.84450332E-02  1.54476306E+01
  19   19   19     Co   27  --   6.71099329E+01  2.53987317E+01  5.30411676E-01  1.54363281E+01
  20   20   20     Co   27  --   6.71796183E+01  2.59417143E+01  6.66030423E-01  1.54441987E+01
  21   21   21     Cu   29  --   1.14481869E+02  2.73344266E+01 -1.24360478E-02  1.04443573E+01
  22   22   22     Cu   29  --   9.70736317E+01  2.75323316E+01  7.70346429E-02  1.04453320E+01
  23   23   23     Cu   29  --   9.77694817E+01  2.71422087E+01  1.10728660E-02  1.04425226E+01
  24   24   24     Cu   29  --   9.94784793E+01  2.69349438E+01 -1.23229697E-02  1.04218083E+01
  25   25   25     Cu   29  --   1.16307555E+02  2.75247654E+01 -1.12982232E-02  1.04299032E+01
  26   26   26     Cu   29  --   1.00581242E+02  2.73259766E+01  1.17879338E-01  1.04177114E+01
  27   27   27     Cu   29  --   1.12517390E+02  2.90784673E+01  6.91595059E-02  1.04342678E+01
  28   28   28     Cu   29  --   9.60566592E+01  2.70964475E+01  6.54170931E-02  1.04458712E+01
  29   29   29     Cu   29  --   1.01543462E+02  2.69112192E+01  2.16025569E-02  1.04620503E+01
  30   30   30     Cu   29  --   1.04966770E+02  2.76911998E+01  2.78383796E-02  1.04223265E+01
  31   31   31     Cu   29  --   1.17824981E+02  2.74827295E+01  4.48485583E-02  1.04401051E+01
  32   32   32     Cu   29  --   1.04977068E+02  3.02329028E+01  3.55655989E-02  1.04291861E+01
  33   33   33     Sr   38  --   1.17585160E+02  3.47269853E+01  2.06293182E-01  8.37533012E+00
  34   34   34     Sr   38  --   1.15293441E+02  3.49959106E+01 -8.50519430E-02  8.37360872E+00
  35   35   35     Sr   38  --   1.16907565E+02  3.51326054E+01 -2.76945367E-01  8.37337151E+00
  36   36   36     Sr   38  --   1.16575208E+02  3.47448077E+01 -4.97460799E-02  8.37207075E+00
------------------------------------------------------------------------------------------------
  Sum                            3.45451422E+03  7.21437473E+02 -2.98209998E-11  3.36000003E+02
```

The error bar is the root of the sum of the squares of the two changes in each element's mean. It covers the settings and the choice between these two functionals, and not the choice of how to divide space.

| Element | First run (e) | Lighter settings (e) | HSE06 (e) | ± |
| --- | --- | --- | --- | --- |
| Sr | +1.612 | +1.613 | +1.626 | 0.013 |
| Co | +1.576 | +1.568 | +1.557 | 0.013 |
| Cu | +0.566 | +0.564 | +0.564 | 0.002 |
| O | -1.221 | -1.218 | -1.219 | 0.003 |

Hirshfeld's rule divides space otherwise. It shares the density at each point among the atoms in proportion to their free, neutral densities, and usually gives smaller charges. Here it was applied to the smooth valence density of the first run.

```
* Integrated atomic properties
# Integrable properties 1 to 4
# Id   cp   ncp   Name  Z   mult     Volume            Pop             Lap          electrons
  1    1    1      O    8   --   5.27635158E+01  8.36014312E+00 -1.83561788E+00  6.33976577E+00
  2    2    2      O    8   --   5.31220361E+01  8.46576265E+00 -1.92276806E+00  6.33642667E+00
  3    3    3      O    8   --   5.27161844E+01  8.34139145E+00 -1.83968745E+00  6.33991475E+00
  4    4    4      O    8   --   5.73672326E+01  8.37091555E+00 -2.06626958E+00  6.36465892E+00
  5    5    5      O    8   --   5.26047243E+01  8.35472318E+00 -1.93597626E+00  6.33612784E+00
  6    6    6      O    8   --   5.61079833E+01  8.33468346E+00 -1.92799802E+00  6.34833754E+00
  7    7    7      O    8   --   5.71432266E+01  8.36977189E+00 -2.07390471E+00  6.36943151E+00
  8    8    8      O    8   --   5.67771493E+01  8.35251287E+00 -1.98789118E+00  6.34633650E+00
  9    9    9      O    8   --   5.28337901E+01  8.34438028E+00 -1.82438158E+00  6.33407105E+00
  10   10   10     O    8   --   5.39494934E+01  8.31437581E+00 -1.88077483E+00  6.33272563E+00
  11   11   11     O    8   --   5.31469130E+01  8.33942405E+00 -1.84750765E+00  6.34336146E+00
  12   12   12     O    8   --   5.69958297E+01  8.35731095E+00 -2.03865831E+00  6.35614040E+00
  13   13   13     O    8   --   5.62291013E+01  8.37066022E+00 -2.03964244E+00  6.36631984E+00
  14   14   14     O    8   --   5.67212692E+01  8.38015574E+00 -2.02421424E+00  6.36407783E+00
  15   15   15     O    8   --   5.69752527E+01  8.40773646E+00 -2.05259157E+00  6.36359080E+00
  16   16   16     O    8   --   5.30165290E+01  8.35439079E+00 -1.89782836E+00  6.33166578E+00
  17   17   17     Co   27  --   1.14562109E+02  2.58539260E+01  2.41418927E+00  1.65993235E+01
  18   18   18     Co   27  --   1.16029129E+02  2.67523169E+01  2.36315399E+00  1.66001979E+01
  19   19   19     Co   27  --   1.16306651E+02  2.70742307E+01  2.39226175E+00  1.65990269E+01
  20   20   20     Co   27  --   1.13951152E+02  2.83610843E+01  2.34205506E+00  1.66008714E+01
  21   21   21     Cu   29  --   1.17185435E+02  2.76851574E+01  3.40269304E-01  1.07625966E+01
  22   22   22     Cu   29  --   1.05395276E+02  2.81104456E+01  4.02185968E-01  1.07761865E+01
  23   23   23     Cu   29  --   1.05493905E+02  2.85711313E+01  3.90110848E-01  1.07748741E+01
  24   24   24     Cu   29  --   1.06043365E+02  2.76830829E+01  3.53448904E-01  1.07485024E+01
  25   25   25     Cu   29  --   1.18231410E+02  2.80060623E+01  3.57558143E-01  1.07417575E+01
  26   26   26     Cu   29  --   1.07728892E+02  2.80347717E+01  3.88838157E-01  1.07495031E+01
  27   27   27     Cu   29  --   1.16481221E+02  2.90136578E+01  3.85282015E-01  1.07586007E+01
  28   28   28     Cu   29  --   1.05299814E+02  2.80345335E+01  4.64188678E-01  1.07824278E+01
  29   29   29     Cu   29  --   1.07581163E+02  2.76628583E+01  3.01035525E-01  1.07727591E+01
  30   30   30     Cu   29  --   1.10401531E+02  2.79850469E+01  3.44071882E-01  1.07477691E+01
  31   31   31     Cu   29  --   1.18882246E+02  2.84001249E+01  2.70436514E-01  1.07398876E+01
  32   32   32     Cu   29  --   1.09700501E+02  2.78198925E+01  3.37439841E-01  1.07503933E+01
  33   33   33     Sr   38  --   1.97859406E+02  3.68594774E+01  4.30214281E+00  9.73014513E+00
  34   34   34     Sr   38  --   1.92533988E+02  3.68298871E+01  4.38482048E+00  9.73721168E+00
  35   35   35     Sr   38  --   1.97321918E+02  3.69236683E+01  4.31616323E+00  9.72638913E+00
  36   36   36     Sr   38  --   1.99054878E+02  3.62039212E+01  4.34605972E+00  9.72862531E+00
------------------------------------------------------------------------------------------------
  Sum                            3.45451422E+03  7.25683615E+02 -3.98737932E-10  3.36000001E+02
```

critic2 took 12.8 s, reading the grids included, with 16 threads (AMD EPYC).

| Element | Valence | Mean N | Hirshfeld charge (e) | Bader charge (e) |
| --- | --- | --- | --- | --- |
| Sr | 10 | 9.731 | +0.269 | +1.612 |
| Co | 17 | 16.600 | +0.400 | +1.576 |
| Cu | 11 | 10.759 | +0.241 | +0.566 |
| O | 6 | 6.348 | -0.348 | -1.221 |

The nominal charges are oxidation states that were assumed with the composition, and not calculated, so they need not be this structure's. Against them the mean Bader charges are Sr +1.61 for +2 (81%), Co +1.58 for +3 (53%), Cu +0.57 for +1 (57%) and O -1.22 for -2 (61%).

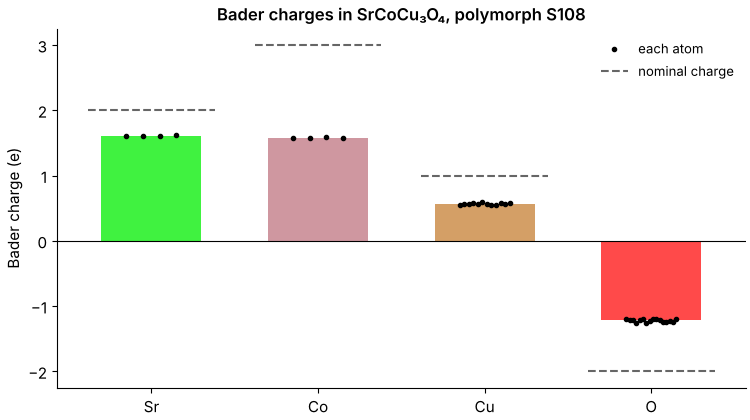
The Bader charge of each atom (dots) and each element's mean (bars), with the assumed nominal charges (dashed).

Neighbours are pairs with no third atom in the sphere that they span, and within 1.2 times either atom's nearest distance, with each distance scaled by the two covalent radii. A contact with under a fifth of the density of the densest one between the same elements is left out, as is one whose line dips twice. Along each pair's straight line the density of all electrons was interpolated, and its least value found. That lies close to the bond critical point of an unbent bond. It is low where closed shells touch, and higher where electrons are shared. Its place divides the distance into two radii.

| Pair | Distance (Å) | In the cell | Least density (e/Å³) | First radius (Å) | Second radius (Å) |
| --- | --- | --- | --- | --- | --- |
| Cu1–O3 | 1.802 | 1 | 0.891 | 0.88 | 0.92 |
| Cu9–O14 | 1.804 | 1 | 0.890 | 0.88 | 0.92 |
| Cu10–O15 | 1.804 | 1 | 0.885 | 0.88 | 0.92 |
| Cu1–O1 | 1.805 | 1 | 0.887 | 0.88 | 0.92 |
| Cu12–O12 | 1.808 | 1 | 0.879 | 0.89 | 0.92 |
| Cu7–O9 | 1.809 | 1 | 0.872 | 0.89 | 0.92 |
| Cu3–O6 | 1.810 | 1 | 0.870 | 0.89 | 0.92 |
| Cu7–O11 | 1.811 | 1 | 0.867 | 0.89 | 0.92 |
| Cu9–O13 | 1.811 | 1 | 0.876 | 0.89 | 0.92 |
| Cu11–O11 | 1.813 | 1 | 0.866 | 0.89 | 0.92 |
| Cu5–O1 | 1.816 | 1 | 0.852 | 0.89 | 0.93 |
| Cu11–O9 | 1.817 | 1 | 0.859 | 0.89 | 0.93 |
| Cu5–O3 | 1.825 | 1 | 0.833 | 0.89 | 0.93 |
| Cu6–O4 | 1.825 | 1 | 0.842 | 0.89 | 0.93 |
| Cu2–O8 | 1.828 | 1 | 0.832 | 0.90 | 0.93 |
| Cu3–O5 | 1.829 | 1 | 0.836 | 0.90 | 0.93 |
| Cu4–O7 | 1.830 | 1 | 0.836 | 0.90 | 0.93 |
| Cu2–O2 | 1.839 | 1 | 0.817 | 0.90 | 0.94 |
| Cu12–O10 | 1.842 | 1 | 0.805 | 0.90 | 0.94 |
| Cu10–O16 | 1.845 | 1 | 0.797 | 0.90 | 0.94 |
| Cu6–O2 | 1.851 | 1 | 0.787 | 0.91 | 0.94 |
| Cu4–O5 | 1.855 | 1 | 0.780 | 0.91 | 0.95 |
| Cu8–O16 | 1.859 | 1 | 0.773 | 0.91 | 0.95 |
| Cu8–O10 | 1.865 | 1 | 0.767 | 0.91 | 0.95 |
| Co1–O6 | 1.802 | 1 | 0.967 | 0.90 | 0.90 |
| Co2–O12 | 1.804 | 1 | 0.961 | 0.90 | 0.90 |
| Co2–O8 | 1.811 | 1 | 0.943 | 0.91 | 0.91 |
| Co3–O15 | 1.822 | 1 | 0.908 | 0.91 | 0.91 |
| Co4–O4 | 1.830 | 1 | 0.899 | 0.92 | 0.92 |
| Co1–O7 | 1.834 | 1 | 0.891 | 0.92 | 0.92 |
| Co4–O16 | 1.865 | 1 | 0.808 | 0.91 | 0.95 |
| Co3–O10 | 1.870 | 1 | 0.795 | 0.92 | 0.95 |
| Co3–O14 | 1.886 | 1 | 0.770 | 0.92 | 0.96 |
| Co4–O13 | 1.887 | 1 | 0.768 | 0.92 | 0.96 |
| Co1–O2 | 1.919 | 1 | 0.689 | 0.94 | 0.98 |
| Co3–O3 | 1.935 | 1 | 0.680 | 0.95 | 0.99 |
| Co4–O9 | 1.935 | 1 | 0.679 | 0.95 | 0.99 |
| Co2–O5 | 1.940 | 1 | 0.649 | 0.95 | 0.99 |
| Co2–O1 | 1.958 | 1 | 0.636 | 0.96 | 1.00 |
| Co1–O11 | 1.972 | 1 | 0.616 | 0.97 | 1.01 |
| Sr1–O11 | 2.438 | 1 | 0.283 | 1.27 | 1.17 |
| Sr3–O3 | 2.452 | 1 | 0.274 | 1.28 | 1.18 |
| Sr3–O15 | 2.459 | 1 | 0.267 | 1.28 | 1.18 |
| Sr1–O7 | 2.470 | 1 | 0.261 | 1.28 | 1.19 |
| Sr4–O12 | 2.475 | 1 | 0.254 | 1.29 | 1.19 |
| Sr2–O1 | 2.476 | 1 | 0.261 | 1.29 | 1.19 |
| Sr1–O16 | 2.477 | 1 | 0.256 | 1.29 | 1.19 |
| Sr2–O6 | 2.483 | 1 | 0.252 | 1.29 | 1.19 |
| Sr1–O4 | 2.491 | 1 | 0.252 | 1.30 | 1.20 |
| Sr3–O5 | 2.498 | 1 | 0.248 | 1.30 | 1.20 |
| Sr2–O7 | 2.502 | 1 | 0.246 | 1.30 | 1.20 |
| Sr4–O9 | 2.514 | 1 | 0.236 | 1.31 | 1.21 |
| Sr4–O10 | 2.518 | 1 | 0.232 | 1.31 | 1.21 |
| Sr2–O4 | 2.521 | 1 | 0.233 | 1.31 | 1.21 |
| Sr4–O14 | 2.522 | 1 | 0.237 | 1.31 | 1.21 |
| Sr1–O13 | 2.529 | 1 | 0.234 | 1.32 | 1.21 |
| Sr2–O2 | 2.530 | 1 | 0.230 | 1.32 | 1.21 |
| Sr3–O12 | 2.538 | 1 | 0.226 | 1.32 | 1.22 |
| Sr4–O15 | 2.538 | 1 | 0.228 | 1.32 | 1.22 |
| Sr3–O8 | 2.586 | 1 | 0.201 | 1.34 | 1.24 |
| Sr4–O13 | 2.711 | 1 | 0.158 | 1.38 | 1.33 |
| Sr3–O14 | 2.838 | 1 | 0.121 | 1.45 | 1.39 |
| Cu12–Cu8 | 2.490 | 1 | 0.281 | 1.25 | 1.25 |
| Cu10–Cu8 | 2.502 | 1 | 0.277 | 1.25 | 1.25 |
| Cu2–Cu6 | 2.552 | 1 | 0.264 | 1.28 | 1.28 |
| Cu7–Cu8 | 2.555 | 1 | 0.243 | 1.28 | 1.28 |
| Cu3–Cu4 | 2.570 | 1 | 0.259 | 1.28 | 1.28 |
| Cu1–Cu2 | 2.648 | 1 | 0.207 | 1.32 | 1.32 |
| Cu3–Cu5 | 2.662 | 1 | 0.201 | 1.33 | 1.33 |
| Cu3–Cu6 | 2.748 | 1 | 0.168 | 1.37 | 1.37 |
| Cu2–Cu4 | 2.754 | 1 | 0.166 | 1.38 | 1.38 |
| Cu10–Cu9 | 2.766 | 1 | 0.163 | 1.38 | 1.38 |
| Cu12–Cu9 | 2.779 | 1 | 0.159 | 1.36 | 1.42 |
| Sr2–Cu4 | 3.295 | 1 | 0.069 | 1.61 | 1.68 |
| Sr1–Cu6 | 3.400 | 1 | 0.057 | 1.67 | 1.73 |
| Sr4–Cu10 | 3.489 | 1 | 0.049 | 1.67 | 1.81 |
| Sr3–Cu12 | 3.520 | 1 | 0.049 | 1.69 | 1.83 |
| Sr2–Cu2 | 3.549 | 1 | 0.051 | 1.70 | 1.85 |

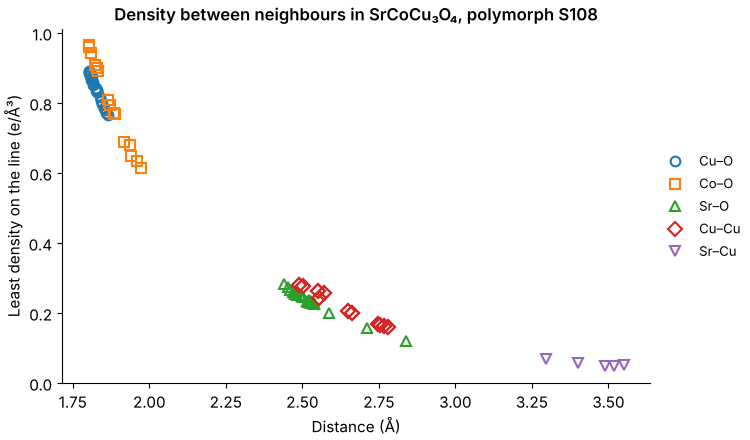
The least electron density on the straight line between each pair of neighbours, against their distance.

This is the density in e/Å³ along the densest contact of each pair of elements, against the share of the way from the first atom to the second.

| Share | Cu–O, 1.80 Å | Co–O, 1.80 Å | Sr–O, 2.44 Å | Cu–Cu, 2.49 Å | Sr–Cu, 3.30 Å |
| --- | --- | --- | --- | --- | --- |
| 0.15 | 42.1 | 33 | 19 | 23.1 | 5.21 |
| 0.20 | 23.9 | 21.2 | 5.38 | 8.31 | 2.62 |
| 0.25 | 11.4 | 11.3 | 3.05 | 2.99 | 1.34 |
| 0.30 | 5.16 | 5.57 | 1.92 | 1.24 | 0.618 |
| 0.35 | 2.46 | 2.8 | 1.13 | 0.625 | 0.273 |
| 0.40 | 1.36 | 1.57 | 0.649 | 0.394 | 0.129 |
| 0.45 | 0.965 | 1.08 | 0.393 | 0.303 | 0.0784 |
| 0.50 | 0.896 | 0.967 | 0.292 | 0.281 | 0.0696 |
| 0.55 | 1.03 | 1.08 | 0.3 | 0.303 | 0.085 |
| 0.60 | 1.34 | 1.38 | 0.406 | 0.393 | 0.125 |
| 0.65 | 1.86 | 1.9 | 0.639 | 0.624 | 0.202 |
| 0.70 | 2.65 | 2.69 | 1.09 | 1.23 | 0.372 |
| 0.75 | 3.79 | 3.82 | 1.91 | 2.99 | 0.821 |
| 0.80 | 5.26 | 5.28 | 3.32 | 8.31 | 2.32 |
| 0.85 | 7.21 | 7.19 | 5.46 | 23.2 | 8.47 |

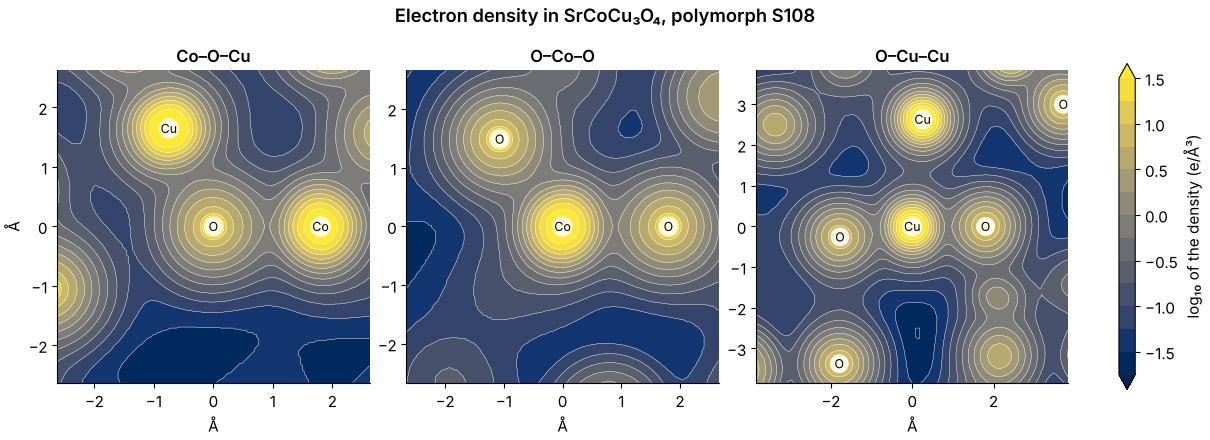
The density of all electrons in planes through Co–O–Cu, O–Co–O and O–Cu–Cu, with contours a quarter of a decade apart. Atoms within 0.35 Å of a plane are labelled.

The electron localisation function, ELF, is near 1 where electrons pair, 0.5 in a uniform gas, and near 0 between closed shells. It was found from the smooth valence orbitals, as the mean of the two spins', on a grid of 40×40×80 points, so it is only qualitative near a nucleus, and means nothing inside the cores. These are its values along the same lines.

| Share | Cu–O | Co–O | Sr–O | Cu–Cu | Sr–Cu |
| --- | --- | --- | --- | --- | --- |
| 0.25 | 0.02 | 0.59 | 0.87 | 0.18 | 0.88 |
| 0.30 | 0.05 | 0.48 | 0.87 | 0.21 | 0.80 |
| 0.35 | 0.09 | 0.34 | 0.79 | 0.17 | 0.52 |
| 0.40 | 0.12 | 0.21 | 0.57 | 0.14 | 0.14 |
| 0.45 | 0.17 | 0.18 | 0.24 | 0.15 | 0.04 |
| 0.50 | 0.30 | 0.26 | 0.08 | 0.16 | 0.05 |
| 0.55 | 0.54 | 0.47 | 0.16 | 0.15 | 0.14 |
| 0.60 | 0.75 | 0.69 | 0.40 | 0.14 | 0.25 |
| 0.65 | 0.83 | 0.80 | 0.70 | 0.17 | 0.28 |
| 0.70 | 0.84 | 0.82 | 0.85 | 0.21 | 0.27 |
| 0.75 | 0.80 | 0.79 | 0.87 | 0.18 | 0.28 |

| Pair | Mean ELF where the density is least |
| --- | --- |
| Cu–O | 0.25 |
| Co–O | 0.22 |
| Sr–O | 0.08 |
| Cu–Cu | 0.15 |
| Sr–Cu | 0.04 |

Its maxima above 0.6 that lie over 0.45 Å from every nucleus mark bonding pairs, lone pairs, or the closed outer shell of an anion or a cation. One this close to a heavy atom can lie inside its core. In a void with almost no density the function is unreliable. Those over 0.5 Å beyond the nearest atom's covalent radius aren't listed. This is the highest beside each site.

| Nearest site | ELF | Fractional position | Distance (Å) | Next nearest | Its distance (Å) |
| --- | --- | --- | --- | --- | --- |
| Sr4 | 0.90 | 0.025 0.625 0.862 | 0.71 | O12 | 2.15 |
| Sr2 | 0.90 | 0.225 0.600 0.362 | 0.69 | O7 | 2.27 |
| Sr3 | 0.90 | 0.700 0.350 0.012 | 0.70 | O15 | 2.24 |
| Sr1 | 0.90 | 0.725 0.350 0.512 | 0.70 | O13 | 2.22 |
| O3 | 0.88 | 0.625 0.975 0.038 | 0.60 | Sr3 | 1.88 |
| O9 | 0.88 | 0.175 0.675 0.675 | 0.62 | Sr4 | 1.96 |
| O10 | 0.88 | 0.275 0.800 0.825 | 0.61 | Sr4 | 1.93 |
| O16 | 0.88 | 0.475 0.250 0.600 | 0.59 | Sr1 | 1.90 |
| O1 | 0.87 | 0.125 0.650 0.175 | 0.60 | Sr2 | 1.88 |
| O11 | 0.87 | 0.675 0.975 0.525 | 0.65 | Sr1 | 1.80 |
| O2 | 0.87 | 0.375 0.825 0.325 | 0.59 | Sr2 | 1.96 |
| O6 | 0.87 | 0.000 0.800 0.338 | 0.58 | Sr2 | 1.90 |
| O7 | 0.86 | 0.600 0.450 0.400 | 0.59 | Sr1 | 1.89 |
| O15 | 0.86 | 0.725 0.475 0.888 | 0.59 | Sr3 | 2.03 |
| O5 | 0.86 | 0.875 0.275 0.112 | 0.61 | Sr3 | 1.90 |
| O12 | 0.86 | 0.075 0.400 0.912 | 0.59 | Sr4 | 1.89 |
| O8 | 0.86 | 0.500 0.325 0.112 | 0.63 | Sr3 | 2.00 |
| O4 | 0.86 | 0.000 0.350 0.425 | 0.60 | Cu6 | 2.16 |
| O14 | 0.86 | 0.925 0.900 0.862 | 0.60 | Cu9 | 2.06 |
| O13 | 0.86 | 0.900 0.400 0.688 | 0.56 | Cu9 | 2.03 |

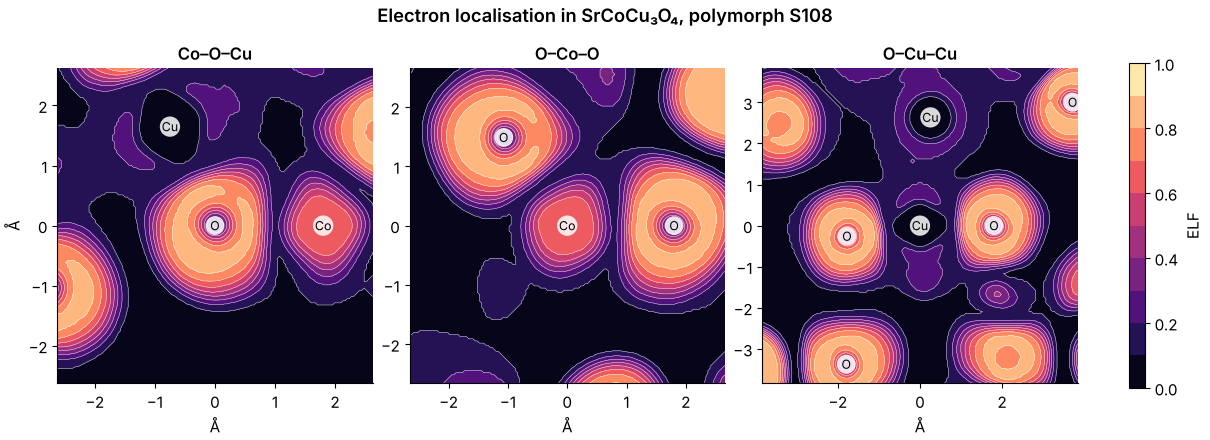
The electron localisation function of the valence electrons in planes through Co–O–Cu, O–Co–O and O–Cu–Cu. Atoms within 0.35 Å of a plane are labelled, and values inside their cores mean nothing. Any specks or ragged edges where the density is low are numerical noise.

VASP averages an electron's electrostatic energy in the smooth density over a small sphere round each nucleus. Between atoms of one element, a lower energy tends to bind the core electrons more tightly. It isn't a core level, which also feels exchange and correlation, and the true shape of the atom's own shells inside its sphere. So calculated core levels can split by more or less. These are VASP's values in eV, with the atoms in order of atomic number.

```
 average (electrostatic) potential at core
       1-120.7738       2-120.7381       3-120.9619       4-120.5491       5-120.7549
       6-120.5153       7-120.4946       8-120.6231       9-120.9442      10-120.9472
      11-120.8152      12-120.6649      13-120.1380      14-120.1296      15-120.4994
      16-121.0337      17 -94.5983      18 -94.6497      19 -94.5809      20 -94.5712
      21 -60.5770      22 -60.6001      23 -60.6135      24 -60.4503      25 -60.4642
      26 -60.4232      27 -60.5655      28 -60.6204      29 -60.4397      30 -60.4638
      31 -60.5090      32 -60.5919      33 -60.9245      34 -60.9733      35 -61.0011
      36 -60.8767
```

| Site | Energy at the core (eV) | Below the element's mean (eV) | Madelung potential of the Bader charges (V) | Of the nominal charges (V) |
| --- | --- | --- | --- | --- |
| Sr1 | -60.925 | -0.02 | -14.17 | -19.03 |
| Sr2 | -60.973 | +0.03 | -14.26 | -19.24 |
| Sr3 | -61.001 | +0.06 | -14.19 | -18.98 |
| Sr4 | -60.877 | -0.07 | -14.50 | -19.51 |
| Co1 | -94.598 | 0.00 | -18.88 | -33.85 |
| Co2 | -94.650 | +0.05 | -18.68 | -33.54 |
| Co3 | -94.581 | -0.02 | -18.77 | -33.38 |
| Co4 | -94.571 | -0.03 | -18.63 | -33.38 |
| Cu1 | -60.577 | +0.05 | -8.05 | -13.22 |
| Cu2 | -60.600 | +0.07 | -7.99 | -13.46 |
| Cu3 | -60.614 | +0.09 | -8.19 | -13.84 |
| Cu4 | -60.450 | -0.08 | -8.51 | -14.36 |
| Cu5 | -60.464 | -0.06 | -8.55 | -14.24 |
| Cu6 | -60.423 | -0.10 | -8.68 | -14.59 |
| Cu7 | -60.566 | +0.04 | -8.50 | -13.96 |
| Cu8 | -60.620 | +0.09 | -7.39 | -12.16 |
| Cu9 | -60.440 | -0.09 | -8.41 | -14.38 |
| Cu10 | -60.464 | -0.06 | -8.43 | -14.00 |
| Cu11 | -60.509 | -0.02 | -8.24 | -13.92 |
| Cu12 | -60.592 | +0.07 | -8.10 | -13.44 |
| O1 | -120.774 | +0.11 | +12.85 | +22.14 |
| O2 | -120.738 | +0.08 | +13.04 | +22.09 |
| O3 | -120.962 | +0.30 | +13.44 | +23.09 |
| O4 | -120.549 | -0.11 | +14.69 | +23.44 |
| O5 | -120.755 | +0.09 | +13.19 | +22.15 |
| O6 | -120.515 | -0.15 | +13.09 | +22.26 |
| O7 | -120.495 | -0.17 | +14.66 | +23.27 |
| O8 | -120.623 | -0.04 | +13.56 | +22.90 |
| O9 | -120.944 | +0.28 | +13.07 | +22.62 |
| O10 | -120.947 | +0.29 | +13.55 | +23.47 |
| O11 | -120.815 | +0.15 | +13.05 | +22.23 |
| O12 | -120.665 | 0.00 | +14.47 | +23.39 |
| O13 | -120.138 | -0.52 | +13.27 | +21.86 |
| O14 | -120.130 | -0.53 | +13.06 | +21.62 |
| O15 | -120.499 | -0.16 | +14.44 | +23.16 |
| O16 | -121.034 | +0.37 | +13.73 | +23.59 |

The Madelung potentials are Ewald sums over point charges at the other nuclei. A higher one binds electrons more tightly, but it leaves out the atom's own charge and the shapes of its neighbours, so it need not follow small shifts. Their energy, E = ½ Σ qV, is -7.38 eV per atom with the Bader charges and -20.11 with the nominal ones.

## Thermal expansion and heat capacity of polymorph S108

The phonons here are calculated in the learned interatomic potential that was used for the structure search.

A harmonic crystal doesn't expand. A real one does because its frequencies change with strain, so that straining it can lower the phonons' free energy at the cost of some elastic energy. Two routes are taken. The first expands to first order about the static structure, which gives every direction. The second finds the least of the free energy over several volumes, which also gives the bulk modulus against temperature, but it keeps the static shape of the cell at each volume. Neither includes the change of frequency that the phonons' own amplitudes bring.

### Polymorph S108

The structure (P1, 36 atoms) was taken from DFT and relaxed again in the learned potential, since phonons need a structure at rest in the forces that are used. Its volume went from 14.220 to 14.571 Å³ per atom, a change of 2.5%, and the furthest that an atom moved within the cell was 0.128 Å. The conventional cell is then a = 6.270, b = 6.469 and c = 12.935 Å, with α = 89.1°, β = 90.1° and γ = 90.8°.

The force constants come from moving each of the 36 atoms of the primitive cell by ±0.02 Å along three axes, in a supercell of 3024 atoms whose shortest repeat is 38.2 Å. On a mesh of 10×10×4 wave vectors, which avoids Γ, the frequencies reach 21.43 THz and average 8.65 THz. The lowest is 0.23 THz, so none is imaginary.

The mesh's modes are spread as follows, per atom of the crystal. Each mode is divided among the elements by their shares of its kinetic energy.

| Frequency (THz) | All | O | Co | Cu | Sr |
| --- | --- | --- | --- | --- | --- |
| 0.00 to 0.71 | 0.0088 | 0.0014 | 0.0013 | 0.0041 | 0.0019 |
| 0.71 to 1.43 | 0.1053 | 0.0182 | 0.0131 | 0.0444 | 0.0297 |
| 1.43 to 2.14 | 0.1764 | 0.0268 | 0.0232 | 0.0881 | 0.0383 |
| 2.14 to 2.86 | 0.2329 | 0.0253 | 0.0215 | 0.1511 | 0.0351 |
| 2.86 to 3.57 | 0.3329 | 0.0259 | 0.0184 | 0.2417 | 0.0469 |
| 3.57 to 4.29 | 0.2785 | 0.0229 | 0.0185 | 0.1689 | 0.0682 |
| 4.29 to 5.00 | 0.1772 | 0.0278 | 0.0377 | 0.0810 | 0.0307 |
| 5.00 to 5.72 | 0.1490 | 0.0341 | 0.0399 | 0.0453 | 0.0297 |
| 5.72 to 6.43 | 0.1274 | 0.0347 | 0.0404 | 0.0317 | 0.0207 |
| 6.43 to 7.14 | 0.1057 | 0.0383 | 0.0242 | 0.0258 | 0.0174 |
| 7.14 to 7.86 | 0.0696 | 0.0418 | 0.0140 | 0.0067 | 0.0071 |
| 7.86 to 8.57 | 0.0419 | 0.0351 | 0.0020 | 0.0030 | 0.0018 |
| 8.57 to 9.29 | 0.0278 | 0.0227 | 0.0023 | 0.0015 | 0.0012 |
| 9.29 to 10.00 | 0.0521 | 0.0468 | 0.0018 | 0.0017 | 0.0018 |
| 10.00 to 10.72 | 0.0313 | 0.0252 | 0.0038 | 0.0017 | 0.0005 |
| 10.72 to 11.43 | 0.0556 | 0.0448 | 0.0087 | 0.0015 | 0.0006 |
| 11.43 to 12.15 | 0.0537 | 0.0443 | 0.0052 | 0.0038 | 0.0003 |
| 12.15 to 12.86 | 0.0726 | 0.0563 | 0.0091 | 0.0069 | 0.0004 |
| 12.86 to 13.57 | 0.1100 | 0.0972 | 0.0063 | 0.0062 | 0.0003 |
| 13.57 to 14.29 | 0.0321 | 0.0290 | 0.0019 | 0.0012 | 0.0001 |
| 14.29 to 15.00 | 0.0697 | 0.0569 | 0.0059 | 0.0068 | 0.0001 |
| 15.00 to 15.72 | 0.0907 | 0.0734 | 0.0056 | 0.0116 | 0.0001 |
| 15.72 to 16.43 | 0.0789 | 0.0630 | 0.0053 | 0.0105 | 0.0001 |
| 16.43 to 17.15 | 0.0683 | 0.0539 | 0.0025 | 0.0119 | 0.0001 |
| 17.15 to 17.86 | 0.0407 | 0.0333 | 0.0022 | 0.0052 | 0.0000 |
| 17.86 to 18.58 | 0.0653 | 0.0570 | 0.0035 | 0.0048 | 0.0000 |
| 18.58 to 19.29 | 0.0864 | 0.0750 | 0.0041 | 0.0073 | 0.0000 |
| 19.29 to 20.00 | 0.0665 | 0.0572 | 0.0038 | 0.0055 | 0.0000 |
| 20.00 to 20.72 | 0.1283 | 0.1103 | 0.0051 | 0.0129 | 0.0000 |
| 20.72 to 21.43 | 0.0644 | 0.0547 | 0.0023 | 0.0074 | 0.0000 |

#### Heat capacity and entropy

With x = hν/kT, a mode adds k·x²eˣ/(eˣ − 1)² to the heat capacity, k[x/(eˣ − 1) − ln(1 − e⁻ˣ)] to the entropy, and hν/2 + kT ln(1 − e⁻ˣ) to the free energy. These are averaged over the mesh, and given per atom. The mean square frequency is 114.90 THz², which corresponds to a Debye temperature of (h/k)·√(5⟨ν²⟩/3) = 664 K.

| T (K) | Free energy (meV) | Energy (meV) | Entropy (k) | Cv (k) | Cv (J/(g K)) |
| --- | --- | --- | --- | --- | --- |
| 0 | 53.66 | 53.66 | 0.0000 | 0.0000 | 0.0000 |
| 30 | 53.55 | 53.94 | 0.1484 | 0.3335 | 0.0622 |
| 40 | 53.37 | 54.31 | 0.2727 | 0.5399 | 0.1007 |
| 50 | 53.08 | 54.86 | 0.4143 | 0.7331 | 0.1367 |
| 75 | 51.78 | 56.88 | 0.7887 | 1.1167 | 0.2083 |
| 100 | 49.69 | 59.60 | 1.1496 | 1.3925 | 0.2597 |
| 125 | 46.85 | 62.84 | 1.4845 | 1.6103 | 0.3004 |
| 150 | 43.31 | 66.51 | 1.7948 | 1.7940 | 0.3346 |
| 200 | 34.35 | 74.91 | 2.3533 | 2.0882 | 0.3895 |
| 250 | 23.13 | 84.39 | 2.8437 | 2.3038 | 0.4297 |
| 300 | 9.92 | 94.68 | 3.2783 | 2.4598 | 0.4588 |
| 350 | −5.05 | 105.53 | 3.6664 | 2.5729 | 0.4799 |
| 400 | −21.61 | 116.80 | 4.0157 | 2.6561 | 0.4954 |
| 450 | −39.61 | 128.39 | 4.3323 | 2.7183 | 0.5070 |
| 500 | −58.91 | 140.21 | 4.6213 | 2.7656 | 0.5159 |
| 600 | −100.99 | 164.35 | 5.1318 | 2.8313 | 0.5281 |
| 700 | −147.15 | 188.94 | 5.5716 | 2.8733 | 0.5359 |
| 800 | −196.86 | 213.83 | 5.9573 | 2.9016 | 0.5412 |
| 900 | −249.70 | 238.92 | 6.3002 | 2.9214 | 0.5449 |
| 1000 | −305.34 | 264.16 | 6.6088 | 2.9359 | 0.5476 |

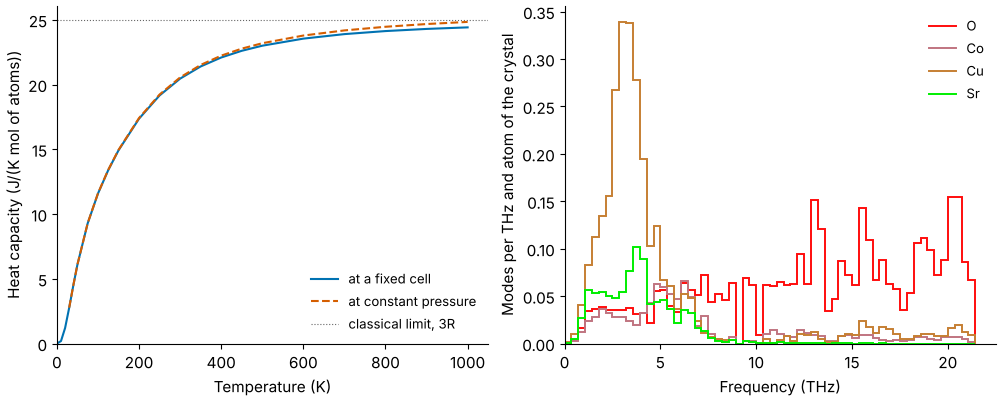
The lattice's heat capacity in S108 (left), and the density of the phonons from which it comes, divided among the elements by their shares of each mode's kinetic energy (right).

#### Stiffness

The cell was strained by ±0.6% in each of the six Voigt directions, with shears as engineering strains, and its atoms were relaxed each time. x, y and z are the Cartesian axes in which the conventional cell's unit vectors are a = (1.000, 0.000, 0.000), b = (−0.014, −1.000, 0.000), c = (−0.002, −0.015, −1.000). Stresses are in GPa, and positive in tension.

| Strain | xx | yy | zz | yz | xz | xy | Energy (meV/atom) | Largest shift (Å) |
| --- | --- | --- | --- | --- | --- | --- | --- | --- |
| +xx | 0.647 | 0.357 | 0.358 | −0.070 | −0.014 | −0.027 | 0.177 | 0.023 |
| −xx | −0.659 | −0.368 | −0.369 | 0.072 | 0.011 | 0.025 | 0.181 | 0.023 |
| +yy | 0.358 | 0.516 | 0.363 | −0.064 | 0.006 | −0.002 | 0.141 | 0.035 |
| −yy | −0.366 | −0.524 | −0.376 | 0.062 | −0.008 | 0.005 | 0.143 | 0.031 |
| +zz | 0.358 | 0.362 | 0.530 | −0.057 | −0.019 | 0.000 | 0.145 | 0.025 |
| −zz | −0.369 | −0.376 | −0.537 | 0.055 | 0.017 | 0.001 | 0.146 | 0.025 |
| +yz | −0.071 | −0.063 | −0.056 | 0.116 | 0.007 | −0.006 | 0.033 | 0.009 |
| −yz | 0.070 | 0.062 | 0.056 | −0.118 | −0.007 | 0.006 | 0.034 | 0.009 |
| +xz | −0.010 | 0.008 | −0.017 | 0.007 | 0.077 | −0.028 | 0.022 | 0.021 |
| −xz | 0.015 | −0.006 | 0.019 | −0.007 | −0.076 | 0.029 | 0.021 | 0.022 |
| +xy | −0.024 | −0.004 | −0.001 | −0.006 | −0.028 | 0.094 | 0.027 | 0.017 |
| −xy | 0.028 | 0.002 | 0.000 | 0.006 | 0.029 | −0.091 | 0.025 | 0.021 |

Each column of the stiffness is the difference between two such stresses over 0.012. So C₁₁ = (0.647 − (−0.659))/0.012 = 108.8 GPa. Making the matrix symmetric and giving it the relaxed structure's symmetry changes no entry by more than 0.1 GPa.

| C (GPa) | xx | yy | zz | yz | xz | xy |
| --- | --- | --- | --- | --- | --- | --- |
| xx | 108.8 | 60.4 | 60.6 | −11.8 | −2.1 | −4.4 |
| yy | 60.4 | 86.6 | 61.5 | −10.4 | 1.2 | −0.6 |
| zz | 60.6 | 61.5 | 88.9 | −9.3 | −3.1 | −0.1 |
| yz | −11.8 | −10.4 | −9.3 | 19.5 | 1.2 | −1.0 |
| xz | −2.1 | 1.2 | −3.1 | 1.2 | 12.7 | −4.7 |
| xy | −4.4 | −0.6 | −0.1 | −1.0 | −4.7 | 15.4 |

Its least eigenvalue is 8.6 GPa, so it resists every strain. Its inverse is the compliance S, and one over the sum of S's upper left nine entries is the static bulk modulus under even pressure, 65.6 GPa.

#### Grüneisen parameters

The force constants were calculated again in each of the twelve strained cells. A mode with eigenvector e and angular frequency ω then has γᵢ = −⟨e|∂D/∂εᵢ|e⟩/(2ω²) = −∂ln ω/∂εᵢ, where D is the dynamical matrix, and its volume parameter is the mean of γ along x, y and z. The optical modes at Γ are these. Modes within 0.005 THz share their mean. No separate long-range electric term is added to the phonons, so the splitting of longitudinal from transverse optical modes is missing at Γ and rough near it.

| Mode | THz | Mostly | γ xx | γ yy | γ zz | γ volume |
| --- | --- | --- | --- | --- | --- | --- |
| 4 | 0.79 | Cu 37% | 1.46 | 10.08 | 11.09 | 7.54 |
| 5 | 0.97 | Cu 47% | −4.37 | −3.53 | −3.80 | −3.90 |
| 6 | 1.17 | Cu 48% | −1.54 | −1.41 | −1.20 | −1.38 |
| 7 | 1.38 | Cu 68% | −1.78 | −0.97 | −0.50 | −1.08 |
| 8 | 1.50 | Cu 55% | −0.40 | −0.72 | −0.20 | −0.44 |
| 9 | 1.58 | Cu 45% | −0.25 | −0.53 | 0.09 | −0.23 |
| 10 | 1.79 | Cu 60% | −0.68 | −0.18 | −0.22 | −0.36 |
| 11 | 2.03 | Cu 53% | −0.42 | −0.19 | 0.04 | −0.19 |
| 12 | 2.23 | Cu 36% | −0.84 | −0.08 | −0.16 | −0.36 |
| 13 | 2.38 | Cu 78% | 0.18 | 0.67 | 0.10 | 0.32 |
| 14 | 2.51 | Cu 70% | −0.75 | −0.26 | −0.92 | −0.64 |
| 15 | 2.67 | Cu 75% | −0.02 | 0.28 | −0.32 | −0.02 |
| 16 | 2.73 | Cu 67% | 0.58 | 0.92 | 0.77 | 0.76 |
| 17 | 2.82 | Cu 83% | 0.80 | 0.67 | 0.84 | 0.77 |
| 18 | 2.86 | Cu 83% | 0.14 | 0.27 | 0.21 | 0.21 |
| 19 | 2.94 | Cu 67% | 0.84 | 0.82 | 0.68 | 0.78 |
| 20 | 2.98 | Cu 44% | −0.19 | 0.05 | −0.01 | −0.05 |
| 21 | 3.00 | Cu 69% | 0.65 | 0.47 | 0.38 | 0.50 |
| 22 | 3.05 | Cu 71% | 0.64 | 0.70 | 0.37 | 0.57 |
| 23 | 3.15 | Cu 74% | 0.60 | 0.56 | 0.87 | 0.68 |
| 24 | 3.17 | Cu 57% | −0.16 | 0.81 | 0.18 | 0.28 |
| 25 | 3.21 | Cu 55% | 0.59 | 0.58 | 0.58 | 0.59 |
| 26 | 3.31 | Cu 69% | 0.71 | 1.37 | 0.92 | 1.00 |
| 27 | 3.33 | Cu 68% | 0.33 | 0.28 | 0.23 | 0.28 |
| 28 | 3.37 | Cu 62% | 0.39 | 0.22 | 0.35 | 0.32 |
| 29 | 3.51 | Cu 74% | 0.34 | 0.50 | 0.18 | 0.34 |
| 30 | 3.53 | Cu 72% | 0.24 | 0.29 | 0.13 | 0.22 |
| 31 | 3.58 | Cu 57% | 0.42 | 0.04 | 0.27 | 0.24 |
| 32 | 3.63 | Cu 69% | 0.57 | 0.84 | 0.52 | 0.64 |
| 33 | 3.66 | Cu 62% | 0.16 | 0.72 | 0.29 | 0.39 |
| 34 | 3.73 | Cu 92% | 0.06 | 0.81 | 0.74 | 0.53 |
| 35 | 3.82 | Cu 54% | 0.26 | 0.41 | 0.16 | 0.28 |
| 36 | 3.87 | Cu 65% | 0.41 | 0.31 | 0.55 | 0.42 |
| 37 | 3.97 | Cu 66% | 0.45 | 0.85 | 0.80 | 0.70 |
| 38 | 4.04 | Cu 43% | 0.01 | 0.30 | 0.66 | 0.32 |
| 39 | 4.11 | Cu 71% | 0.01 | 0.01 | −0.23 | −0.07 |
| 40 | 4.21 | Cu 56% | 0.38 | 0.77 | 0.53 | 0.56 |
| 41 | 4.26 | Sr 49% | 0.54 | 1.12 | 0.77 | 0.81 |
| 42 | 4.30 | Cu 51% | 0.33 | 0.63 | 0.68 | 0.55 |
| 43 | 4.42 | Cu 38% | −0.11 | 0.09 | 0.38 | 0.12 |
| 44 | 4.51 | Cu 58% | −0.19 | 0.07 | −0.26 | −0.13 |
| 45 | 4.68 | Cu 61% | −0.14 | 0.22 | 0.18 | 0.09 |
| 46 | 4.76 | Cu 52% | 0.45 | 0.59 | 0.83 | 0.62 |
| 47 | 4.92 | O 32% | 0.52 | 0.99 | 0.69 | 0.73 |
| 48 | 4.96 | O 33% | 1.00 | 1.59 | 1.08 | 1.22 |
| 49 | 5.03 | Cu 43% | 0.53 | 0.80 | 1.06 | 0.80 |
| 50 | 5.19 | O 28% | 0.91 | 1.25 | 1.17 | 1.11 |
| 51 | 5.30 | Co 33% | 0.48 | 0.13 | 0.56 | 0.39 |
| 52 | 5.41 | Co 38% | 0.39 | 0.18 | 0.22 | 0.26 |
| 53 | 5.55 | Cu 38% | 0.47 | 0.39 | 0.44 | 0.43 |
| 54 | 5.87 | Co 48% | 0.38 | 0.01 | 0.09 | 0.16 |
| 55 | 6.19 | Co 33% | 0.30 | 0.49 | 0.57 | 0.45 |
| 56 | 6.33 | O 36% | 1.20 | 0.79 | 0.89 | 0.96 |
| 57 | 6.35 | Co 32% | 1.11 | 0.96 | 1.10 | 1.06 |
| 58 | 6.65 | Cu 28% | 0.50 | 0.52 | 0.79 | 0.61 |
| 59 | 6.68 | O 39% | 0.90 | 0.90 | 0.98 | 0.92 |
| 60 | 6.88 | O 36% | 1.09 | 1.14 | 1.43 | 1.22 |
| 61 | 7.08 | O 49% | 0.62 | 0.78 | 0.61 | 0.67 |
| 62 | 7.34 | O 52% | 1.30 | 1.41 | 0.93 | 1.21 |
| 63 | 7.63 | O 49% | 1.39 | 1.17 | 1.08 | 1.21 |
| 64 | 8.05 | O 82% | 0.69 | 1.15 | 1.68 | 1.17 |
| 65 | 8.19 | O 88% | 0.97 | 1.37 | 1.29 | 1.21 |
| 66 | 8.68 | O 79% | 0.73 | 2.39 | 1.64 | 1.59 |
| 67 | 9.37 | O 89% | 1.79 | 1.75 | 2.05 | 1.86 |
| 68 | 10.08 | O 91% | 1.60 | 1.32 | 1.66 | 1.52 |
| 69 | 10.60 | O 77% | 1.73 | 1.30 | 0.60 | 1.21 |
| 70 | 10.81 | O 74% | 1.32 | −0.24 | −0.01 | 0.36 |
| 71 | 11.20 | O 83% | 1.56 | 0.62 | 0.65 | 0.94 |
| 72 | 11.49 | O 81% | 2.31 | 1.53 | 0.39 | 1.41 |
| 73 | 11.95 | O 91% | 1.85 | 0.80 | 0.29 | 0.98 |
| 74 | 12.48 | O 71% | 1.31 | 0.40 | 0.94 | 0.88 |
| 75 | 12.67 | O 80% | 1.35 | 0.20 | 1.04 | 0.86 |
| 76 | 12.79 | O 63% | 1.32 | 0.11 | 0.59 | 0.67 |
| 77 | 12.91 | O 90% | 0.83 | 0.18 | 0.91 | 0.64 |
| 78 | 13.14 | O 92% | 1.11 | 1.17 | 0.65 | 0.98 |
| 79 | 13.44 | O 92% | 1.36 | 0.77 | 0.81 | 0.98 |
| 80 | 13.49 | O 91% | 0.52 | 0.71 | 0.46 | 0.56 |
| 81 | 14.14 | O 88% | 0.30 | 0.42 | 0.69 | 0.47 |
| 82 | 14.59 | O 81% | 0.59 | 0.97 | 0.81 | 0.79 |
| 83 | 14.69 | O 85% | 0.21 | 0.44 | 0.66 | 0.44 |
| 84 | 14.91 | O 82% | 0.40 | 0.76 | 0.71 | 0.62 |
| 85 | 15.22 | O 83% | 0.92 | 0.86 | 0.82 | 0.87 |
| 86 | 15.55 | O 83% | 0.94 | 0.70 | 0.59 | 0.74 |
| 87 | 15.60 | O 76% | 0.99 | 0.71 | 0.79 | 0.83 |
| 88 | 15.78 | O 78% | 0.57 | 1.09 | 1.24 | 0.96 |
| 89 | 16.18 | O 75% | 0.55 | 0.97 | 0.60 | 0.71 |
| 90 | 16.81 | O 73% | 0.70 | 0.53 | 0.75 | 0.66 |
| 91 | 17.02 | O 77% | 1.76 | 0.53 | 0.79 | 1.02 |
| 92 | 17.17 | O 84% | 0.99 | 0.50 | 0.64 | 0.71 |
| 93 | 17.23 | O 80% | 1.55 | 0.51 | 0.68 | 0.91 |
| 94 | 17.76 | O 89% | 0.53 | 0.29 | 0.30 | 0.37 |
| 95 | 18.33 | O 87% | 0.94 | 0.98 | 0.88 | 0.93 |
| 96 | 18.53 | O 89% | 0.74 | 0.65 | 0.66 | 0.68 |
| 97 | 18.71 | O 92% | 0.71 | 0.99 | 0.96 | 0.89 |
| 98 | 18.89 | O 94% | 0.77 | 0.99 | 0.97 | 0.91 |
| 99 | 19.07 | O 84% | 0.57 | 0.39 | 0.46 | 0.48 |
| 100 | 19.14 | O 88% | 0.80 | 0.80 | 0.77 | 0.79 |
| 101 | 19.78 | O 83% | 0.61 | 0.60 | 0.55 | 0.59 |
| 102 | 19.99 | O 82% | 0.73 | 0.70 | 0.61 | 0.68 |
| 103 | 20.16 | O 87% | 0.44 | 0.61 | 0.56 | 0.54 |
| 104 | 20.30 | O 93% | 0.56 | 0.18 | 0.27 | 0.34 |
| 105 | 20.70 | O 86% | 0.70 | 0.58 | 0.56 | 0.61 |
| 106 | 20.75 | O 80% | 0.85 | 1.06 | 1.09 | 1.00 |
| 107 | 20.89 | O 84% | 0.78 | 0.69 | 0.73 | 0.73 |
| 108 | 21.39 | O 87% | 0.14 | 0.06 | 0.09 | 0.10 |

Over the whole mesh, with the branches numbered by frequency at each wave vector:

| Branch | Range (THz) | Mean γ | Its standard deviation | Heat capacity at 300 K (k) | Mostly |
| --- | --- | --- | --- | --- | --- |
| 1 | 0.23 to 1.18 | 1.06 | 2.01 | 0.998 | Cu 40% |
| 2 | 0.27 to 1.41 | −0.91 | 0.79 | 0.997 | Cu 42% |
| 3 | 0.54 to 1.48 | −0.28 | 1.69 | 0.997 | Cu 42% |
| 4 | 0.82 to 1.61 | −1.05 | 1.29 | 0.996 | Cu 43% |
| 5 | 0.99 to 1.71 | −0.55 | 0.99 | 0.996 | Cu 44% |
| 6 | 1.15 to 1.83 | −0.46 | 0.52 | 0.994 | Cu 48% |
| 7 | 1.37 to 1.89 | −0.48 | 0.38 | 0.994 | Cu 50% |
| 8 | 1.48 to 2.01 | −0.31 | 0.44 | 0.993 | Cu 51% |
| 9 | 1.60 to 2.09 | −0.02 | 0.40 | 0.992 | Cu 53% |
| 10 | 1.76 to 2.17 | 0.05 | 0.30 | 0.991 | Cu 53% |
| 11 | 1.96 to 2.28 | 0.05 | 0.27 | 0.990 | Cu 54% |
| 12 | 2.06 to 2.40 | 0.13 | 0.30 | 0.989 | Cu 54% |
| 13 | 2.20 to 2.51 | 0.19 | 0.26 | 0.988 | Cu 58% |
| 14 | 2.27 to 2.56 | 0.20 | 0.31 | 0.987 | Cu 60% |
| 15 | 2.37 to 2.70 | 0.13 | 0.20 | 0.986 | Cu 65% |
| 16 | 2.49 to 2.80 | 0.17 | 0.23 | 0.985 | Cu 70% |
| 17 | 2.59 to 2.85 | 0.14 | 0.23 | 0.984 | Cu 72% |
| 18 | 2.66 to 2.91 | 0.28 | 0.28 | 0.984 | Cu 73% |
| 19 | 2.71 to 2.94 | 0.35 | 0.28 | 0.983 | Cu 73% |
| 20 | 2.81 to 3.00 | 0.42 | 0.29 | 0.982 | Cu 76% |
| 21 | 2.87 to 3.06 | 0.36 | 0.32 | 0.982 | Cu 74% |
| 22 | 2.92 to 3.12 | 0.39 | 0.31 | 0.981 | Cu 76% |
| 23 | 2.99 to 3.19 | 0.45 | 0.28 | 0.980 | Cu 75% |
| 24 | 3.07 to 3.24 | 0.43 | 0.34 | 0.979 | Cu 73% |
| 25 | 3.12 to 3.28 | 0.36 | 0.26 | 0.978 | Cu 73% |
| 26 | 3.20 to 3.32 | 0.33 | 0.23 | 0.978 | Cu 73% |
| 27 | 3.25 to 3.39 | 0.35 | 0.22 | 0.977 | Cu 71% |
| 28 | 3.32 to 3.46 | 0.37 | 0.18 | 0.976 | Cu 70% |
| 29 | 3.36 to 3.50 | 0.37 | 0.18 | 0.975 | Cu 70% |
| 30 | 3.42 to 3.57 | 0.32 | 0.15 | 0.974 | Cu 71% |
| 31 | 3.47 to 3.62 | 0.36 | 0.16 | 0.974 | Cu 70% |
| 32 | 3.55 to 3.69 | 0.37 | 0.18 | 0.973 | Cu 65% |
| 33 | 3.59 to 3.75 | 0.40 | 0.17 | 0.972 | Cu 69% |
| 34 | 3.67 to 3.78 | 0.42 | 0.15 | 0.971 | Cu 66% |
| 35 | 3.71 to 3.85 | 0.45 | 0.19 | 0.970 | Cu 62% |
| 36 | 3.79 to 3.95 | 0.48 | 0.16 | 0.969 | Cu 62% |
| 37 | 3.86 to 4.01 | 0.50 | 0.14 | 0.968 | Cu 63% |
| 38 | 3.93 to 4.11 | 0.42 | 0.15 | 0.966 | Cu 59% |
| 39 | 4.01 to 4.15 | 0.49 | 0.18 | 0.965 | Cu 54% |
| 40 | 4.10 to 4.25 | 0.52 | 0.15 | 0.964 | Cu 53% |
| 41 | 4.19 to 4.34 | 0.54 | 0.16 | 0.962 | Cu 51% |
| 42 | 4.27 to 4.49 | 0.58 | 0.21 | 0.960 | Cu 48% |
| 43 | 4.40 to 4.59 | 0.09 | 0.15 | 0.958 | Cu 49% |
| 44 | 4.53 to 4.70 | 0.36 | 0.29 | 0.955 | Cu 51% |
| 45 | 4.66 to 4.83 | 0.37 | 0.18 | 0.953 | Cu 44% |
| 46 | 4.77 to 4.93 | 0.52 | 0.16 | 0.952 | Cu 43% |
| 47 | 4.82 to 5.04 | 0.61 | 0.21 | 0.950 | Cu 41% |
| 48 | 4.92 to 5.22 | 0.66 | 0.21 | 0.948 | Cu 34% |
| 49 | 5.02 to 5.33 | 0.87 | 0.22 | 0.945 | Cu 27% |
| 50 | 5.19 to 5.42 | 0.72 | 0.21 | 0.942 | Co 29% |
| 51 | 5.25 to 5.50 | 0.67 | 0.22 | 0.940 | Cu 30% |
| 52 | 5.38 to 5.63 | 0.63 | 0.20 | 0.938 | Cu 35% |
| 53 | 5.56 to 5.87 | 0.53 | 0.21 | 0.933 | Co 34% |
| 54 | 5.74 to 5.98 | 0.56 | 0.29 | 0.930 | Co 36% |
| 55 | 5.93 to 6.24 | 0.87 | 0.20 | 0.924 | O 32% |
| 56 | 6.14 to 6.34 | 0.73 | 0.21 | 0.921 | O 30% |
| 57 | 6.24 to 6.44 | 0.87 | 0.18 | 0.918 | Co 31% |
| 58 | 6.33 to 6.65 | 0.83 | 0.17 | 0.914 | O 29% |
| 59 | 6.45 to 6.85 | 1.01 | 0.29 | 0.911 | O 30% |
| 60 | 6.65 to 6.92 | 0.81 | 0.19 | 0.908 | O 35% |
| 61 | 6.98 to 7.15 | 0.70 | 0.10 | 0.901 | O 49% |
| 62 | 7.22 to 7.35 | 1.15 | 0.13 | 0.894 | O 58% |
| 63 | 7.38 to 7.66 | 1.27 | 0.09 | 0.888 | O 55% |
| 64 | 7.72 to 8.08 | 1.30 | 0.06 | 0.878 | O 79% |
| 65 | 8.14 to 8.34 | 1.09 | 0.07 | 0.867 | O 85% |
| 66 | 8.66 to 8.79 | 1.58 | 0.02 | 0.853 | O 82% |
| 67 | 9.37 to 9.60 | 1.84 | 0.11 | 0.829 | O 89% |
| 68 | 9.66 to 10.08 | 1.69 | 0.17 | 0.816 | O 91% |
| 69 | 10.47 to 10.66 | 1.17 | 0.03 | 0.792 | O 79% |
| 70 | 10.77 to 11.09 | 0.53 | 0.07 | 0.780 | O 79% |
| 71 | 11.08 to 11.29 | 0.82 | 0.06 | 0.770 | O 82% |
| 72 | 11.50 to 11.70 | 1.35 | 0.05 | 0.756 | O 79% |
| 73 | 11.95 to 12.17 | 0.87 | 0.09 | 0.740 | O 86% |
| 74 | 12.23 to 12.48 | 0.91 | 0.03 | 0.730 | O 78% |
| 75 | 12.39 to 12.66 | 0.91 | 0.03 | 0.724 | O 81% |
| 76 | 12.70 to 12.96 | 0.64 | 0.09 | 0.712 | O 73% |
| 77 | 12.93 to 13.12 | 0.83 | 0.08 | 0.704 | O 88% |
| 78 | 13.14 to 13.28 | 0.82 | 0.13 | 0.699 | O 92% |
| 79 | 13.28 to 13.47 | 1.03 | 0.10 | 0.692 | O 89% |
| 80 | 13.41 to 13.72 | 0.42 | 0.11 | 0.685 | O 90% |
| 81 | 14.11 to 14.42 | 0.57 | 0.05 | 0.660 | O 90% |
| 82 | 14.46 to 14.66 | 0.60 | 0.07 | 0.649 | O 83% |
| 83 | 14.61 to 14.89 | 0.77 | 0.08 | 0.640 | O 78% |
| 84 | 14.91 to 15.41 | 0.72 | 0.09 | 0.625 | O 80% |
| 85 | 15.23 to 15.63 | 0.84 | 0.08 | 0.616 | O 81% |
| 86 | 15.36 to 15.67 | 0.84 | 0.06 | 0.612 | O 82% |
| 87 | 15.62 to 15.88 | 0.80 | 0.09 | 0.605 | O 81% |
| 88 | 15.78 to 15.98 | 0.80 | 0.08 | 0.600 | O 80% |
| 89 | 15.96 to 16.27 | 0.81 | 0.11 | 0.590 | O 78% |
| 90 | 16.23 to 16.80 | 0.71 | 0.08 | 0.576 | O 80% |
| 91 | 16.43 to 17.07 | 0.84 | 0.12 | 0.568 | O 80% |
| 92 | 16.68 to 17.28 | 0.80 | 0.11 | 0.559 | O 78% |
| 93 | 17.21 to 17.64 | 0.68 | 0.04 | 0.543 | O 81% |
| 94 | 17.77 to 18.06 | 0.43 | 0.05 | 0.525 | O 87% |
| 95 | 18.32 to 18.52 | 0.78 | 0.09 | 0.509 | O 88% |
| 96 | 18.51 to 18.67 | 0.69 | 0.10 | 0.503 | O 87% |
| 97 | 18.65 to 18.95 | 0.81 | 0.06 | 0.494 | O 86% |
| 98 | 18.78 to 19.34 | 0.70 | 0.18 | 0.485 | O 87% |
| 99 | 18.96 to 19.71 | 0.84 | 0.12 | 0.478 | O 86% |
| 100 | 19.11 to 19.82 | 0.81 | 0.13 | 0.471 | O 87% |
| 101 | 19.76 to 20.03 | 0.64 | 0.10 | 0.457 | O 86% |
| 102 | 19.90 to 20.18 | 0.68 | 0.11 | 0.451 | O 86% |
| 103 | 20.10 to 20.28 | 0.65 | 0.17 | 0.447 | O 87% |
| 104 | 20.28 to 20.53 | 0.52 | 0.18 | 0.441 | O 87% |
| 105 | 20.40 to 20.70 | 0.72 | 0.09 | 0.435 | O 84% |
| 106 | 20.48 to 20.76 | 0.76 | 0.12 | 0.432 | O 84% |
| 107 | 20.83 to 20.96 | 0.54 | 0.13 | 0.425 | O 84% |
| 108 | 21.35 to 21.43 | 0.10 | 0.02 | 0.408 | O 87% |

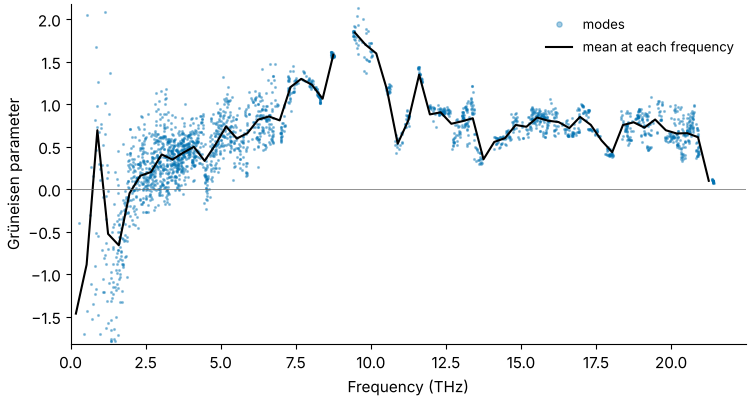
The volume Grüneisen parameters of 2,500 modes of S108 picked at random from the mesh, of which 21 lie outside the plot. A positive one softens as the crystal swells. Modes with a negative one hold 11.7% of the heat capacity at 300 K.

#### Expansion to first order

Warming at a fixed cell builds up a thermal pressure, positive in compression, whose slope with temperature is Σ c·γᵢ/V over the modes, where c is a mode's heat capacity. Letting the cell yield turns that into α = S·Σ c·γ/V. At 300 K, Cv = 2.4598 k per atom and V = 14.571 Å³ per atom, so Cv/V = 2.3308 MPa/K.

| Direction | γ, weighted by heat capacity | Thermal pressure's slope (MPa/K) | α (10⁻⁶/K) |
| --- | --- | --- | --- |
| xx | 0.451 | 1.050 | −1.25 |
| yy | 0.569 | 1.326 | 13.57 |
| zz | 0.543 | 1.265 | 6.32 |
| yz | 0.036 | 0.085 | 14.10 |
| xz | −0.076 | −0.178 | −23.92 |
| xy | −0.112 | −0.261 | −23.23 |

The first three add up to a volume coefficient of 18.6×10⁻⁶/K, and the shears are engineering strains. The tensor's principal values are −11.4, 2.8, 27.2×10⁻⁶/K. Zero-point motion alone swells the static cell by 0.56% in volume. The heat capacity at constant pressure adds T·V·α·C·α, which is 0.0115 k per atom at 300 K.

| T (K) | γ = αBV/Cv | α along a (10⁻⁶/K) | along b | along c | α volume | Volume over the static one (%) | Cp (J/(K mol of atoms)) |
| --- | --- | --- | --- | --- | --- | --- | --- |
| 30 | 0.171 | −4.23 | 3.78 | 1.15 | 0.82 | 0.557 | 2.775 |
| 40 | 0.251 | −4.79 | 5.02 | 1.60 | 1.95 | 0.558 | 4.491 |
| 50 | 0.304 | −5.10 | 6.13 | 2.09 | 3.22 | 0.561 | 6.100 |
| 75 | 0.382 | −5.31 | 8.25 | 3.14 | 6.17 | 0.573 | 9.295 |
| 100 | 0.428 | −5.03 | 9.67 | 3.88 | 8.60 | 0.591 | 11.594 |
| 125 | 0.457 | −4.51 | 10.63 | 4.42 | 10.63 | 0.615 | 13.413 |
| 150 | 0.478 | −3.90 | 11.32 | 4.86 | 12.38 | 0.644 | 14.947 |
| 200 | 0.503 | −2.77 | 12.25 | 5.57 | 15.17 | 0.713 | 17.412 |
| 250 | 0.517 | −1.89 | 12.85 | 6.10 | 17.19 | 0.794 | 19.227 |
| 300 | 0.525 | −1.25 | 13.25 | 6.49 | 18.64 | 0.884 | 20.547 |
| 350 | 0.530 | −0.79 | 13.54 | 6.77 | 19.68 | 0.980 | 21.512 |
| 400 | 0.533 | −0.45 | 13.74 | 6.99 | 20.44 | 1.081 | 22.227 |
| 450 | 0.535 | −0.20 | 13.90 | 7.15 | 21.00 | 1.184 | 22.768 |
| 500 | 0.537 | −0.01 | 14.01 | 7.27 | 21.43 | 1.290 | 23.186 |
| 600 | 0.539 | 0.25 | 14.17 | 7.44 | 22.02 | 1.508 | 23.780 |
| 700 | 0.540 | 0.41 | 14.27 | 7.55 | 22.40 | 1.730 | 24.175 |
| 800 | 0.541 | 0.52 | 14.34 | 7.62 | 22.65 | 1.955 | 24.457 |
| 900 | 0.541 | 0.60 | 14.39 | 7.67 | 22.83 | 2.183 | 24.667 |
| 1000 | 0.542 | 0.66 | 14.42 | 7.71 | 22.96 | 2.412 | 24.833 |

Under 30 K the mesh is too coarse for the few modes that count.

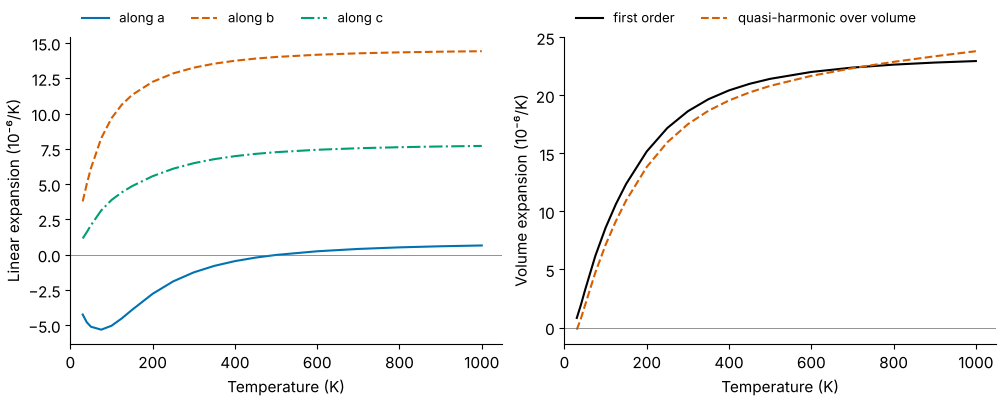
The coefficients of thermal expansion of S108, along the conventional cell's axes to first order (left) and of its volume (right). The quasi-harmonic curve ends where its least free energy leaves the volumes in the fit, or at 1,000 K.

#### The quasi-harmonic approximation over volume

At each of these volumes the cell's shape and the atoms were relaxed in the static potential, and the phonons were calculated again. Energies are in meV per atom, the static one being measured from the static minimum.

| Change (%) | Volume (Å³/atom) | Static energy | Static pressure (GPa) | Lowest mode (THz) | Mean (THz) | Phonons' free energy at 0 K | 300 K | 600 K | 900 K | In the fit |
| --- | --- | --- | --- | --- | --- | --- | --- | --- | --- | --- |
| −3.5 | 14.061 | 3.87 | 2.482 | 0.21 | 8.838 | 54.83 | 11.67 | −98.05 | −245.46 | yes |
| −2.0 | 14.279 | 1.24 | 1.379 | 0.21 | 8.757 | 54.33 | 10.92 | −99.31 | −247.28 | yes |
| −1.0 | 14.425 | 0.30 | 0.675 | 0.22 | 8.705 | 54.00 | 10.45 | −100.09 | −248.40 | yes |
| 0.0 | 14.571 | 0.00 | 0.000 | 0.22 | 8.651 | 53.66 | 9.92 | −100.99 | −249.70 | yes |
| 1.0 | 14.716 | 0.29 | −0.638 | 0.23 | 8.598 | 53.34 | 9.42 | −101.85 | −250.94 | yes |
| 2.0 | 14.862 | 1.15 | −1.249 | 0.23 | 8.550 | 53.04 | 9.02 | −102.50 | −251.88 | yes |
| 3.5 | 15.081 | 3.44 | −2.095 | 0.24 | 8.469 | 52.54 | 8.16 | −103.99 | −254.04 | yes |
| 5.0 | 15.299 | 6.85 | −2.889 | 0.25 | 8.397 | 52.09 | 7.53 | −105.03 | −255.54 | yes |
| 7.0 | 15.591 | 13.00 | −3.854 | 0.25 | 8.295 | 51.46 | 6.50 | −106.81 | −258.12 | yes |
| 9.5 | 15.955 | 23.02 | −4.934 | 0.25 | 8.173 | 50.70 | 5.25 | −108.99 | −261.29 | yes |

The static energy is fitted by a third-order Birch–Murnaghan curve, which gives the calculated pressures within 0.03 GPa, and the phonons' free energy by a parabola, which misses it at 300 K by at most 0.063 meV per atom. Their sum F is least at the equilibrium volume. There B = V·∂²F/∂V², α = (∂s/∂V)/B with s the entropy, and Cp = Cv + T·V·B·α².

| T (K) | Volume (Å³/atom) | B (GPa) | α volume (10⁻⁶/K) | The same to first order | Cp (J/(K mol of atoms)) |
| --- | --- | --- | --- | --- | --- |
| 0 | 14.6509 | 64.2 | 0.0 | 0.0 | 0.000 |
| 50 | 14.6509 | 64.2 | 1.9 | 3.2 | 6.110 |
| 75 | 14.6523 | 64.2 | 4.7 | 6.2 | 9.307 |
| 100 | 14.6542 | 64.1 | 7.1 | 8.6 | 11.606 |
| 125 | 14.6575 | 64.0 | 9.2 | 10.6 | 13.424 |
| 150 | 14.6613 | 63.9 | 11.0 | 12.4 | 14.958 |
| 200 | 14.6703 | 63.7 | 13.8 | 15.2 | 17.419 |
| 250 | 14.6812 | 63.4 | 16.0 | 17.2 | 19.227 |
| 300 | 14.6935 | 63.1 | 17.5 | 18.6 | 20.538 |
| 350 | 14.7067 | 62.9 | 18.7 | 19.7 | 21.493 |
| 400 | 14.7209 | 62.6 | 19.6 | 20.4 | 22.199 |
| 450 | 14.7356 | 62.2 | 20.3 | 21.0 | 22.731 |
| 500 | 14.7508 | 61.9 | 20.8 | 21.4 | 23.140 |
| 600 | 14.7820 | 61.3 | 21.7 | 22.0 | 23.718 |
| 700 | 14.8147 | 60.6 | 22.3 | 22.4 | 24.099 |
| 800 | 14.8483 | 60.0 | 22.9 | 22.7 | 24.368 |
| 900 | 14.8829 | 59.3 | 23.4 | 22.8 | 24.568 |
| 1000 | 14.9179 | 58.6 | 23.8 | 23.0 | 24.724 |

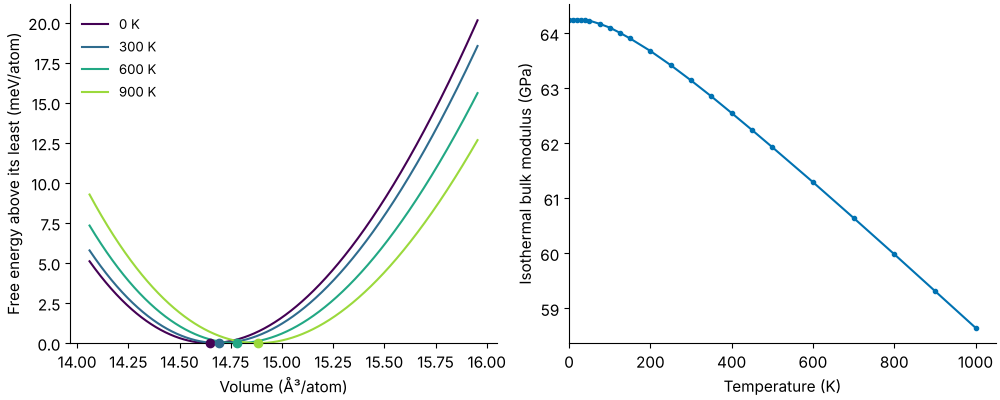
The fitted quasi-harmonic free energy of S108 against volume, each curve measured from its own lowest value, with a dot on each minimum that lies inside the range (left). The bulk modulus is the curvature at the minimum (right).

#### Error bars

The first-order calculation was repeated with a supercell of 1224 atoms, a mesh of 8×8×4 and strains of ±1.0%. Its lowest mode is 0.25 THz. At 300 K the two runs give the following.

| Run | α along a (10⁻⁶/K) | along b | along c | α volume | γ = αBV/Cv | Static B (GPa) | Cp (J/(K mol of atoms)) | Entropy (J/(K mol of atoms)) |
| --- | --- | --- | --- | --- | --- | --- | --- | --- |
| Main | −1.25 | 13.25 | 6.49 | 18.64 | 0.52 | 65.62 | 20.55 | 27.26 |
| Repeated | −1.02 | 12.60 | 6.57 | 18.30 | 0.51 | 65.58 | 20.54 | 27.26 |

The fit over volume was repeated without an outer volume.

| Fit | B (GPa) | α volume (10⁻⁶/K) |
| --- | --- | --- |
| All volumes | 63.14 | 17.52 |
| Without the smallest | 63.20 | 17.38 |
| Without the largest | 63.28 | 17.49 |

The potential was tested against r²SCAN+rVV10 (with parallel spins, and U = 4.00 eV on Co, from the calculation of U) in a cell of 36 atoms of S108, at rest and with every atom moved at random by about 0.06 Å along each axis, one way and then the opposite way. The part of the forces that changes sign is harmonic, and the part that keeps its sign is anharmonic.

| Part | DFT's rms force (eV/Å) | The potential's over DFT's, by least squares | Rms miss |
| --- | --- | --- | --- |
| Harmonic | 1.0875 | 1.03 | 8% |
| Anharmonic | 0.3491 | 0.86 | 24% |

DFT's energies can be held against its forces F, which give the energy's slope −Σ F·u along the displacements u.

| Point | Free energy (eV) | Slope (eV) |
| --- | --- | --- |
| At rest | −389.5830 | −0.0001 |
| Moved one way | −387.4931 | 4.1957 |
| Moved the opposite way | −387.2581 | −4.2420 |

The two moved cells' energies differ by −0.235 eV. By Simpson's rule, which weighs the slopes by 4/3, 1/3 and 1/3, they should differ by −0.016 eV. So a run probably ended in another electronic state, or hadn't settled.

Scaling each set of constants to match DFT gives a further row. The expansion goes as the cubic constants over the square of the harmonic ones, γ as their plain ratio, B as the harmonic ones, and the entropy as −1.5R times their logarithm.

| Value | Source | Arithmetic | Change |
| --- | --- | --- | --- |
| Volume expansion, first order (10⁻⁶/K) | supercell, mesh and strain | 18.30 − 18.64 | −0.34 |
| Volume expansion, first order (10⁻⁶/K) | the two theories | 17.52 − 18.64 | −1.12 |
| Volume expansion, first order (10⁻⁶/K) | the potential against DFT | 18.64 × (1.03²/0.86 − 1) | 4.35 |
| Volume expansion, quasi-harmonic over volume (10⁻⁶/K) | the two theories | 18.64 − 17.52 | 1.12 |
| Volume expansion, quasi-harmonic over volume (10⁻⁶/K) | the fit's range | 17.38 − 17.52 | −0.14 |
| Volume expansion, quasi-harmonic over volume (10⁻⁶/K) | the potential against DFT | 17.52 × (1.03²/0.86 − 1) | 4.09 |
| Grüneisen parameter, αBV/Cv | supercell, mesh and strain | 0.51 − 0.52 | −0.01 |
| Grüneisen parameter, αBV/Cv | the two theories | −1.12 × 0.0282, which is BV/Cv in 10⁶ K | −0.03 |
| Grüneisen parameter, αBV/Cv | the potential against DFT | 0.52 × (1.03/0.86 − 1) | 0.10 |
| Cp (J/(K mol of atoms)) | supercell, mesh and strain | 20.54 − 20.55 | −0.01 |
| Cp (J/(K mol of atoms)) | the expansion's bar | 2 × 4.50/41.50 × 0.10, which is Cp − Cv; 41.50 is the sum of the principal expansions without their signs | 0.02 |
| Vibrational entropy (J/(K mol of atoms)) | supercell, mesh and strain | 27.26 − 27.26 | 0.00 |
| Vibrational entropy (J/(K mol of atoms)) | the potential against DFT | 1.5R × ln 1.03 | 0.37 |
| Static bulk modulus (GPa) | supercell, mesh and strain | 65.58 − 65.62 | −0.04 |
| Static bulk modulus (GPa) | the potential against DFT | 65.62 × (1/1.03 − 1) | −1.91 |
| Bulk modulus, quasi-harmonic over volume (GPa) | the fit's range | 63.28 − 63.14 | 0.14 |
| Bulk modulus, quasi-harmonic over volume (GPa) | the potential against DFT | 63.14 × (1/1.03 − 1) | −1.84 |

A value's bar is the root of the sum of the squares of its changes, and at least one in the last place that is printed.

### The polymorph's values

| At 300 K | Value | Error bar | The bar covers |
| --- | --- | --- | --- |
| Volume expansion, first order (10⁻⁶/K) | 18.6 | ±4.5 | supercell, mesh and strain; the two theories; the potential against DFT |
| Volume expansion, quasi-harmonic over volume (10⁻⁶/K) | 17.5 | ±4.2 | the two theories; the fit's range; the potential against DFT |
| Grüneisen parameter, αBV/Cv | 0.52 | ±0.10 | supercell, mesh and strain; the two theories; the potential against DFT |
| Cp (J/(K mol of atoms)) | 20.55 | ±0.02 | supercell, mesh and strain; the expansion's bar |
| Vibrational entropy (J/(K mol of atoms)) | 27.26 | ±0.37 | supercell, mesh and strain; the potential against DFT |
| Static bulk modulus (GPa) | 65.6 | ±1.9 | supercell, mesh and strain; the potential against DFT |
| Bulk modulus, quasi-harmonic over volume (GPa) | 63.1 | ±1.8 | the fit's range; the potential against DFT |
| Cp (J/(g K)) | 0.461 | ±0.001 | supercell, mesh and strain; the expansion's bar |
| Debye temperature of the hot limit, from the mean square frequency (K) | 664 | not calculated | nothing |

The linear expansion of S108 at 300 K, to first order and in 10⁻⁶/K, is:

| Run | Along a | Along b | Along c | Least principal value | Middle | Greatest |
| --- | --- | --- | --- | --- | --- | --- |
| Main | −1.2 | 13.3 | 6.5 | −11.4 | 2.8 | 27.2 |
| Repeated with other settings | −1.0 | 12.6 | 6.6 | −11.8 | 3.2 | 27.0 |

As a test, six supercells were drawn from the harmonic phonons' own distribution of displacements, with zero-point motion. This is the rms force that the harmonic constants miss in them, as a share of the whole, at the first of 100, 300 and 600 K where it passes 40%. The test's supercell is smaller than the phonons', and has harmonic constants of its own. A large share need not shift an element's mean frequency much.

| T (K) | All atoms of S108 | O | Co | Cu | Sr |
| --- | --- | --- | --- | --- | --- |
| 600 | 38% | 38% | 38% | 36% | 41% |

No bar covers anharmonicity beyond the quasi-harmonic level or the functional's error. The test against DFT enters only as overall ratios of the forces in a fixed cell, and strains nothing, so the potential's error can be far over these bars, most of all in the bulk modulus. The potential has no spins, so magnetic order, its heat capacity and its coupling to the lattice are left out. For Sr in S108 41% of the rms force isn't harmonic at 600 K, so that element's motion is rough from there. No separate long-range electric term is added to the phonons, so the splitting of longitudinal from transverse optical modes is missing at Γ and rough near it. In the test of the potential in S108, DFT's energies don't match its forces, so a run probably ended in another electronic state, or hadn't settled. The force ratios there, and the bars that use them, are rough. Values above room temperature assume that the phase survives.

## Thermal conductivity of the lattice of polymorph S108

The phonons here are calculated in the learned interatomic potential that was used for the structure search.

Phonons carry heat in two ways. Each mode travels as a particle until it is scattered, which gives κ = Σ c·v·v·τ/V from its heat capacity c, group velocity v and lifetime τ. Where branches lie closer together than their widths, heat also passes between them like a wave. That second part, the coherence, comes from the terms of the Green–Kubo formula that join two different branches at one wave vector, each weighted by a Lorentzian of their difference in frequency with the sum of their widths. It is negligible in simple crystals, but its share grows with temperature, and it can dominate in large or soft cells. Both need the modes' widths, and so the cubic part of the energy.

### Polymorph S108

The structure (36 atoms in the primitive cell) is at rest in the potential, and its harmonic constants come from a supercell of 3024 atoms.

#### How anharmonic it is

Six supercells were drawn at each temperature from the harmonic phonons' own distribution of displacements, with zero-point motion and without modes under 0.3 THz. The measure is the rms of the force that the harmonic constants miss, over the rms of the whole force. The test's supercell is smaller than the phonons', and has harmonic constants of its own. Perturbation theory is taken here to be rough where that passes 0.4.

| T (K) | All atoms | O | Co | Cu | Sr |
| --- | --- | --- | --- | --- | --- |
| 100 | 0.213 | 0.208 | 0.232 | 0.208 | 0.242 |
| 300 | 0.280 | 0.281 | 0.277 | 0.270 | 0.327 |
| 600 | 0.377 | 0.379 | 0.385 | 0.363 | 0.412 |

#### Third-order force constants

Each atom of the primitive cell was moved by ±0.03 Å along each axis, together with each atom within 5.18 Å of it, in a supercell of 144 atoms. That took 52,704 supercells. From the force F on a third atom, Φ = −[F(+,+) − F(+,−) − F(−,+) + F(−,−)]/(4h²), where h is the step. The constants were kept for the 29,046 ordered sets of three atoms, the first in the primitive cell, that all lie within that range of one another. They should not depend on the order of the three, and averaging over the orders changed them by 0.58%. They should also sum to zero over any one atom, since moving the whole crystal costs nothing. The cut-off breaks that rule slightly, and restoring it changed them by 0.96%.

#### Widths

A mode decays into two others, or merges with one, at a rate given by the golden rule, and its width is that rate over 2π. The sum runs over a mesh of 147 wave vectors, of which 74 are distinct, with tetrahedra for the conservation of energy. Natural isotopes add a width that doesn't depend on temperature. Widths here are full widths in THz, and a lifetime is τ = 1/(2π × width). These are the optical modes at Γ. The rule fails for a mode that is wider than its frequency, and overstates the isotopes' width in a flat branch. No separate long-range electric term is added to the phonons, so the splitting of longitudinal from transverse optical modes is missing at Γ and rough near it.

| Mode | THz | Width at 100 K | 300 K | 600 K | From isotopes | Lifetime at 300 K (ps) |
| --- | --- | --- | --- | --- | --- | --- |
| 4 | 0.79 | 0.0439 | 0.1487 | 0.3036 | 0.0000 | 1.07 |
| 5 | 0.97 | 0.0062 | 0.0224 | 0.0462 | 0.0000 | 7.10 |
| 6 | 1.17 | 0.0076 | 0.0287 | 0.0598 | 0.0000 | 5.55 |
| 7 | 1.38 | 0.0071 | 0.0257 | 0.0531 | 0.0000 | 6.18 |
| 8 | 1.50 | 0.0086 | 0.0329 | 0.0683 | 0.0001 | 4.83 |
| 9 | 1.58 | 0.0085 | 0.0317 | 0.0659 | 0.0001 | 5.02 |
| 10 | 1.79 | 0.0144 | 0.0495 | 0.1013 | 0.0001 | 3.21 |
| 11 | 2.03 | 0.0140 | 0.0470 | 0.0958 | 0.0002 | 3.37 |
| 12 | 2.23 | 0.0160 | 0.0578 | 0.1202 | 0.0002 | 2.74 |
| 13 | 2.38 | 0.0191 | 0.0653 | 0.1335 | 0.0003 | 2.42 |
| 14 | 2.51 | 0.0142 | 0.0499 | 0.1023 | 0.0006 | 3.15 |
| 15 | 2.67 | 0.0124 | 0.0444 | 0.0921 | 0.0007 | 3.52 |
| 16 | 2.73 | 0.0131 | 0.0464 | 0.0953 | 0.0006 | 3.39 |
| 17 | 2.82 | 0.0112 | 0.0401 | 0.0829 | 0.0013 | 3.84 |
| 18 | 2.86 | 0.0127 | 0.0433 | 0.0886 | 0.0012 | 3.57 |
| 19 | 2.94 | 0.0189 | 0.0645 | 0.1317 | 0.0005 | 2.45 |
| 20 | 2.98 | 0.0134 | 0.0492 | 0.1027 | 0.0007 | 3.19 |
| 21 | 3.00 | 0.0204 | 0.0688 | 0.1405 | 0.0009 | 2.28 |
| 22 | 3.05 | 0.0147 | 0.0511 | 0.1054 | 0.0013 | 3.04 |
| 23 | 3.15 | 0.0162 | 0.0572 | 0.1179 | 0.0013 | 2.72 |
| 24 | 3.17 | 0.0194 | 0.0662 | 0.1356 | 0.0010 | 2.37 |
| 25 | 3.21 | 0.0228 | 0.0782 | 0.1602 | 0.0013 | 2.00 |
| 26 | 3.31 | 0.0207 | 0.0714 | 0.1465 | 0.0017 | 2.18 |
| 27 | 3.33 | 0.0200 | 0.0696 | 0.1429 | 0.0012 | 2.25 |
| 28 | 3.37 | 0.0208 | 0.0696 | 0.1426 | 0.0015 | 2.24 |
| 29 | 3.51 | 0.0158 | 0.0551 | 0.1130 | 0.0015 | 2.81 |
| 30 | 3.53 | 0.0144 | 0.0513 | 0.1058 | 0.0019 | 2.99 |
| 31 | 3.58 | 0.0168 | 0.0626 | 0.1301 | 0.0011 | 2.50 |
| 32 | 3.63 | 0.0197 | 0.0683 | 0.1407 | 0.0018 | 2.27 |
| 33 | 3.66 | 0.0217 | 0.0769 | 0.1578 | 0.0017 | 2.02 |
| 34 | 3.73 | 0.0125 | 0.0410 | 0.0836 | 0.0072 | 3.30 |
| 35 | 3.82 | 0.0223 | 0.0808 | 0.1669 | 0.0017 | 1.93 |
| 36 | 3.87 | 0.0204 | 0.0708 | 0.1450 | 0.0011 | 2.21 |
| 37 | 3.97 | 0.0178 | 0.0611 | 0.1251 | 0.0066 | 2.35 |
| 38 | 4.04 | 0.0277 | 0.0941 | 0.1924 | 0.0007 | 1.68 |
| 39 | 4.11 | 0.0167 | 0.0576 | 0.1184 | 0.0024 | 2.65 |
| 40 | 4.21 | 0.0248 | 0.0862 | 0.1771 | 0.0003 | 1.84 |
| 41 | 4.26 | 0.0248 | 0.0875 | 0.1804 | 0.0013 | 1.79 |
| 42 | 4.30 | 0.0202 | 0.0691 | 0.1414 | 0.0013 | 2.26 |
| 43 | 4.42 | 0.0337 | 0.1109 | 0.2263 | 0.0002 | 1.43 |
| 44 | 4.51 | 0.0200 | 0.0683 | 0.1405 | 0.0025 | 2.25 |
| 45 | 4.68 | 0.0241 | 0.0816 | 0.1679 | 0.0018 | 1.91 |
| 46 | 4.76 | 0.0414 | 0.1481 | 0.3059 | 0.0020 | 1.06 |
| 47 | 4.92 | 0.0413 | 0.1446 | 0.2993 | 0.0007 | 1.10 |
| 48 | 4.96 | 0.0480 | 0.1652 | 0.3395 | 0.0009 | 0.959 |
| 49 | 5.03 | 0.0342 | 0.1092 | 0.2220 | 0.0006 | 1.45 |
| 50 | 5.19 | 0.0610 | 0.1997 | 0.4067 | 0.0002 | 0.796 |
| 51 | 5.30 | 0.0383 | 0.1312 | 0.2694 | 0.0005 | 1.21 |
| 52 | 5.41 | 0.0378 | 0.1227 | 0.2501 | 0.0007 | 1.29 |
| 53 | 5.55 | 0.0409 | 0.1300 | 0.2657 | 0.0010 | 1.21 |
| 54 | 5.87 | 0.0437 | 0.1460 | 0.3007 | 0.0004 | 1.09 |
| 55 | 6.19 | 0.0663 | 0.2305 | 0.4789 | 0.0008 | 0.688 |
| 56 | 6.33 | 0.0923 | 0.3252 | 0.6770 | 0.0006 | 0.489 |
| 57 | 6.35 | 0.0568 | 0.1797 | 0.3674 | 0.0007 | 0.882 |
| 58 | 6.65 | 0.0585 | 0.1960 | 0.4049 | 0.0002 | 0.811 |
| 59 | 6.68 | 0.0769 | 0.2645 | 0.5467 | 0.0011 | 0.599 |
| 60 | 6.88 | 0.0788 | 0.2599 | 0.5354 | 0.0004 | 0.611 |
| 61 | 7.08 | 0.0990 | 0.3471 | 0.7237 | 0.0017 | 0.456 |
| 62 | 7.34 | 0.0729 | 0.2449 | 0.5085 | 0.0001 | 0.650 |
| 63 | 7.63 | 0.0780 | 0.2651 | 0.5515 | 0.0006 | 0.599 |
| 64 | 8.05 | 0.1706 | 0.5729 | 1.1812 | 0.0010 | 0.277 |
| 65 | 8.19 | 0.1183 | 0.3986 | 0.8339 | 0.0072 | 0.392 |
| 66 | 8.68 | 0.1772 | 0.5311 | 1.0805 | 0.0098 | 0.294 |
| 67 | 9.37 | 0.1820 | 0.5052 | 1.0115 | 0.0000 | 0.315 |
| 68 | 10.08 | 0.1754 | 0.4866 | 0.9748 | 0.0000 | 0.327 |
| 69 | 10.60 | 0.1459 | 0.3917 | 0.7826 | 0.0193 | 0.387 |
| 70 | 10.81 | 0.1944 | 0.5371 | 1.0870 | 0.0054 | 0.293 |
| 71 | 11.20 | 0.1504 | 0.4219 | 0.8478 | 0.0108 | 0.368 |
| 72 | 11.49 | 0.1170 | 0.3686 | 0.7534 | 0.0000 | 0.432 |
| 73 | 11.95 | 0.1001 | 0.3412 | 0.7094 | 0.0000 | 0.466 |
| 74 | 12.48 | 0.0679 | 0.2244 | 0.4628 | 0.0037 | 0.698 |
| 75 | 12.67 | 0.1386 | 0.3575 | 0.7130 | 0.0000 | 0.445 |
| 76 | 12.79 | 0.1339 | 0.3925 | 0.7976 | 0.0055 | 0.400 |
| 77 | 12.91 | 0.1023 | 0.3056 | 0.6208 | 0.0034 | 0.515 |
| 78 | 13.14 | 0.0744 | 0.2282 | 0.4653 | 0.0058 | 0.680 |
| 79 | 13.44 | 0.1576 | 0.4252 | 0.8514 | 0.0094 | 0.366 |
| 80 | 13.49 | 0.2077 | 0.5515 | 1.1011 | 0.0065 | 0.285 |
| 81 | 14.14 | 0.1649 | 0.4746 | 0.9601 | 0.0051 | 0.332 |
| 82 | 14.59 | 0.2190 | 0.5327 | 1.0435 | 0.0069 | 0.295 |
| 83 | 14.69 | 0.1481 | 0.4020 | 0.8020 | 0.0020 | 0.394 |
| 84 | 14.91 | 0.3274 | 0.7183 | 1.3869 | 0.0016 | 0.221 |
| 85 | 15.22 | 0.1634 | 0.4293 | 0.8525 | 0.0004 | 0.370 |
| 86 | 15.55 | 0.1790 | 0.4294 | 0.8407 | 0.0126 | 0.360 |
| 87 | 15.60 | 0.1420 | 0.3529 | 0.6930 | 0.0083 | 0.441 |
| 88 | 15.78 | 0.2797 | 0.6009 | 1.1525 | 0.0056 | 0.262 |
| 89 | 16.18 | 0.2033 | 0.4787 | 0.9312 | 0.0075 | 0.327 |
| 90 | 16.81 | 0.1731 | 0.4174 | 0.8142 | 0.0048 | 0.377 |
| 91 | 17.02 | 0.2286 | 0.5293 | 1.0259 | 0.0115 | 0.294 |
| 92 | 17.17 | 0.1317 | 0.3182 | 0.6198 | 0.0030 | 0.496 |
| 93 | 17.23 | 0.1558 | 0.3846 | 0.7535 | 0.0085 | 0.405 |
| 94 | 17.76 | 0.1796 | 0.4064 | 0.7830 | 0.0000 | 0.392 |
| 95 | 18.33 | 0.1627 | 0.3595 | 0.6884 | 0.0368 | 0.402 |
| 96 | 18.53 | 0.1198 | 0.2728 | 0.5251 | 0.0140 | 0.555 |
| 97 | 18.71 | 0.1813 | 0.3829 | 0.7272 | 0.0084 | 0.407 |
| 98 | 18.89 | 0.0998 | 0.2254 | 0.4329 | 0.0087 | 0.680 |
| 99 | 19.07 | 0.1643 | 0.3490 | 0.6627 | 0.0066 | 0.448 |
| 100 | 19.14 | 0.2228 | 0.4490 | 0.8438 | 0.0039 | 0.351 |
| 101 | 19.78 | 0.1243 | 0.2592 | 0.4885 | 0.0048 | 0.603 |
| 102 | 19.99 | 0.1717 | 0.3562 | 0.6699 | 0.0180 | 0.425 |
| 103 | 20.16 | 0.0824 | 0.1749 | 0.3298 | 0.0032 | 0.894 |
| 104 | 20.30 | 0.1039 | 0.2120 | 0.3974 | 0.0018 | 0.744 |
| 105 | 20.70 | 0.1006 | 0.1950 | 0.3609 | 0.0115 | 0.770 |
| 106 | 20.75 | 0.0807 | 0.1705 | 0.3208 | 0.0083 | 0.890 |
| 107 | 20.89 | 0.0899 | 0.1739 | 0.3212 | 0.0771 | 0.634 |
| 108 | 21.39 | 0.1198 | 0.2617 | 0.4943 | 0.1831 | 0.358 |

Over the whole mesh at 300 K, with the branches numbered by frequency and the means weighted by heat capacity:

| Branch | Mean THz | Heat capacity (kJ/(m³ K)) | Mean speed (km/s) | Mean width (THz) | Particle conductivity (mW/(m K)) |
| --- | --- | --- | --- | --- | --- |
| 1 | 0.92 | 26.1 | 0.967 | 0.0543 | 88.2 |
| 2 | 1.06 | 26.1 | 1.136 | 0.0254 | 163.8 |
| 3 | 1.19 | 26.1 | 0.930 | 0.0394 | 44.9 |
| 4 | 1.32 | 26.2 | 0.916 | 0.0335 | 58.0 |
| 5 | 1.44 | 26.2 | 0.834 | 0.0391 | 41.8 |
| 6 | 1.61 | 26.2 | 0.745 | 0.0434 | 39.1 |
| 7 | 1.71 | 26.2 | 0.622 | 0.0463 | 16.3 |
| 8 | 1.82 | 26.1 | 0.694 | 0.0448 | 23.1 |
| 9 | 1.92 | 26.1 | 0.676 | 0.0514 | 24.2 |
| 10 | 2.03 | 26.1 | 0.521 | 0.0620 | 9.8 |
| 11 | 2.14 | 26.1 | 0.464 | 0.0567 | 7.1 |
| 12 | 2.25 | 26.0 | 0.477 | 0.0569 | 7.1 |
| 13 | 2.35 | 26.0 | 0.477 | 0.0603 | 6.8 |
| 14 | 2.45 | 26.0 | 0.405 | 0.0542 | 5.5 |
| 15 | 2.54 | 26.0 | 0.502 | 0.0507 | 8.8 |
| 16 | 2.64 | 25.9 | 0.439 | 0.0484 | 6.7 |
| 17 | 2.71 | 25.9 | 0.416 | 0.0475 | 6.2 |
| 18 | 2.77 | 25.9 | 0.375 | 0.0496 | 5.1 |
| 19 | 2.83 | 25.9 | 0.393 | 0.0508 | 5.5 |
| 20 | 2.89 | 25.9 | 0.317 | 0.0513 | 3.5 |
| 21 | 2.95 | 25.8 | 0.307 | 0.0540 | 2.8 |
| 22 | 3.02 | 25.8 | 0.295 | 0.0541 | 2.6 |
| 23 | 3.09 | 25.8 | 0.321 | 0.0589 | 3.0 |
| 24 | 3.14 | 25.8 | 0.374 | 0.0611 | 4.6 |
| 25 | 3.20 | 25.8 | 0.357 | 0.0578 | 4.9 |
| 26 | 3.26 | 25.7 | 0.327 | 0.0588 | 3.8 |
| 27 | 3.32 | 25.7 | 0.269 | 0.0607 | 2.0 |
| 28 | 3.38 | 25.7 | 0.247 | 0.0630 | 1.6 |
| 29 | 3.43 | 25.7 | 0.250 | 0.0608 | 1.7 |
| 30 | 3.49 | 25.6 | 0.269 | 0.0578 | 2.0 |
| 31 | 3.55 | 25.6 | 0.249 | 0.0627 | 1.7 |
| 32 | 3.61 | 25.6 | 0.229 | 0.0666 | 1.3 |
| 33 | 3.67 | 25.6 | 0.270 | 0.0623 | 2.0 |
| 34 | 3.73 | 25.6 | 0.228 | 0.0650 | 1.4 |
| 35 | 3.79 | 25.5 | 0.246 | 0.0711 | 1.4 |
| 36 | 3.86 | 25.5 | 0.266 | 0.0729 | 1.6 |
| 37 | 3.94 | 25.5 | 0.264 | 0.0752 | 1.6 |
| 38 | 4.01 | 25.4 | 0.293 | 0.0788 | 1.8 |
| 39 | 4.09 | 25.4 | 0.288 | 0.0778 | 1.7 |
| 40 | 4.17 | 25.4 | 0.311 | 0.0838 | 1.9 |
| 41 | 4.25 | 25.3 | 0.322 | 0.0831 | 2.1 |
| 42 | 4.36 | 25.3 | 0.356 | 0.0928 | 2.3 |
| 43 | 4.51 | 25.2 | 0.345 | 0.0832 | 2.3 |
| 44 | 4.64 | 25.1 | 0.261 | 0.0909 | 1.4 |
| 45 | 4.74 | 25.1 | 0.309 | 0.1009 | 1.6 |
| 46 | 4.84 | 25.0 | 0.239 | 0.1156 | 0.8 |
| 47 | 4.93 | 25.0 | 0.321 | 0.1249 | 1.5 |
| 48 | 5.04 | 24.9 | 0.402 | 0.1383 | 1.9 |
| 49 | 5.17 | 24.9 | 0.441 | 0.1502 | 2.3 |
| 50 | 5.29 | 24.8 | 0.354 | 0.1536 | 1.4 |
| 51 | 5.39 | 24.7 | 0.353 | 0.1468 | 1.3 |
| 52 | 5.51 | 24.7 | 0.389 | 0.1503 | 1.5 |
| 53 | 5.70 | 24.6 | 0.441 | 0.1548 | 1.9 |
| 54 | 5.87 | 24.5 | 0.260 | 0.1622 | 0.7 |
| 55 | 6.10 | 24.3 | 0.437 | 0.2423 | 1.2 |
| 56 | 6.25 | 24.2 | 0.329 | 0.2193 | 0.9 |
| 57 | 6.35 | 24.2 | 0.333 | 0.2050 | 0.9 |
| 58 | 6.52 | 24.1 | 0.323 | 0.1941 | 1.0 |
| 59 | 6.62 | 24.0 | 0.487 | 0.2107 | 2.0 |
| 60 | 6.77 | 23.9 | 0.300 | 0.2359 | 0.6 |
| 61 | 7.04 | 23.7 | 0.206 | 0.3487 | 0.3 |
| 62 | 7.28 | 23.5 | 0.177 | 0.3408 | 0.1 |
| 63 | 7.49 | 23.4 | 0.303 | 0.2964 | 0.5 |
| 64 | 7.87 | 23.1 | 0.396 | 0.5943 | 0.4 |
| 65 | 8.25 | 22.8 | 0.219 | 0.4129 | 0.2 |
| 66 | 8.71 | 22.4 | 0.144 | 0.5474 | 0.1 |
| 67 | 9.47 | 21.8 | 0.313 | 0.5129 | 0.3 |
| 68 | 9.87 | 21.5 | 0.504 | 0.4616 | 0.7 |
| 69 | 10.58 | 20.8 | 0.174 | 0.4313 | 0.1 |
| 70 | 10.92 | 20.5 | 0.355 | 0.5066 | 0.3 |
| 71 | 11.20 | 20.3 | 0.255 | 0.4323 | 0.2 |
| 72 | 11.62 | 19.9 | 0.210 | 0.4184 | 0.1 |
| 73 | 12.07 | 19.5 | 0.271 | 0.3063 | 0.3 |
| 74 | 12.35 | 19.2 | 0.318 | 0.2848 | 0.4 |
| 75 | 12.52 | 19.0 | 0.379 | 0.3078 | 0.6 |
| 76 | 12.84 | 18.7 | 0.284 | 0.4077 | 0.2 |
| 77 | 13.05 | 18.5 | 0.215 | 0.3415 | 0.2 |
| 78 | 13.19 | 18.4 | 0.197 | 0.2881 | 0.2 |
| 79 | 13.38 | 18.2 | 0.223 | 0.4385 | 0.1 |
| 80 | 13.57 | 18.0 | 0.355 | 0.5101 | 0.3 |
| 81 | 14.25 | 17.4 | 0.451 | 0.4647 | 0.5 |
| 82 | 14.55 | 17.1 | 0.325 | 0.6934 | 0.2 |
| 83 | 14.78 | 16.9 | 0.377 | 0.7284 | 0.2 |
| 84 | 15.18 | 16.5 | 0.594 | 0.4663 | 0.9 |
| 85 | 15.43 | 16.2 | 0.395 | 0.3673 | 0.4 |
| 86 | 15.55 | 16.1 | 0.425 | 0.3817 | 0.5 |
| 87 | 15.73 | 15.9 | 0.314 | 0.5050 | 0.2 |
| 88 | 15.88 | 15.8 | 0.318 | 0.4562 | 0.2 |
| 89 | 16.13 | 15.5 | 0.390 | 0.5132 | 0.3 |
| 90 | 16.54 | 15.1 | 0.672 | 0.4315 | 1.2 |
| 91 | 16.74 | 14.9 | 0.781 | 0.5259 | 1.3 |
| 92 | 16.99 | 14.7 | 0.633 | 0.4343 | 1.0 |
| 93 | 17.43 | 14.3 | 0.503 | 0.3548 | 0.7 |
| 94 | 17.93 | 13.8 | 0.300 | 0.3509 | 0.2 |
| 95 | 18.40 | 13.4 | 0.256 | 0.3255 | 0.2 |
| 96 | 18.57 | 13.2 | 0.253 | 0.3158 | 0.2 |
| 97 | 18.82 | 13.0 | 0.354 | 0.3680 | 0.3 |
| 98 | 19.09 | 12.8 | 0.598 | 0.3403 | 1.1 |
| 99 | 19.27 | 12.6 | 0.895 | 0.3218 | 2.2 |
| 100 | 19.47 | 12.4 | 0.772 | 0.3739 | 1.7 |
| 101 | 19.90 | 12.0 | 0.346 | 0.2688 | 0.3 |
| 102 | 20.07 | 11.9 | 0.398 | 0.2468 | 0.5 |
| 103 | 20.21 | 11.8 | 0.296 | 0.2407 | 0.3 |
| 104 | 20.38 | 11.6 | 0.398 | 0.2691 | 0.4 |
| 105 | 20.57 | 11.4 | 0.337 | 0.2190 | 0.4 |
| 106 | 20.67 | 11.4 | 0.348 | 0.2209 | 0.4 |
| 107 | 20.89 | 11.2 | 0.148 | 0.2618 | 0.1 |
| 108 | 21.39 | 10.8 | 0.085 | 0.4277 | 0.0 |

The heat capacity comes to 2.33 MJ/(m³ K), and the last column to 0.668 W/(m K). The mean mode moves at 0.40 km/s and has a width of 0.20 THz, against a mean spacing between branches of 21.43/108 = 0.20 THz. Weighted by the particle conductivity, the median speed is 1.33 km/s, the median lifetime 5.8 ps and the median mean free path 7.9 nm.

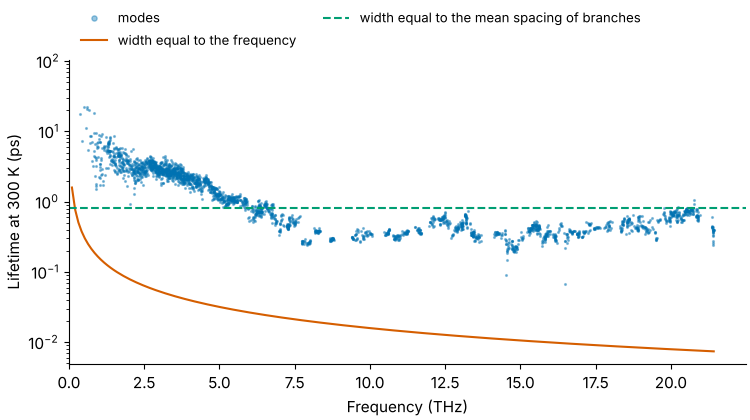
The lifetimes at 300 K of 2,500 modes of S108, picked at random from the mesh's distinct wave vectors. Modes below the dashed line overlap their neighbours, as do some above it where branches crowd. Below the solid line a mode would hardly oscillate, and none of those drawn lies there.

#### The conductivity

Conductivities are in W/(m K). x, y and z are the Cartesian axes in which the conventional cell's unit vectors are a = (1.000, 0.000, 0.000), b = (−0.014, −1.000, 0.000), c = (−0.002, −0.015, −1.000).

| T (K) | xx | yy | zz | yz | xz | xy | Mean as particles | Mean between branches | Mean in total | Width ÷ frequency, capped at 100%, mean by heat capacity |
| --- | --- | --- | --- | --- | --- | --- | --- | --- | --- | --- |
| 50 | 7.680 | 3.841 | 3.296 | −0.345 | −0.351 | −0.327 | 4.906 | 0.033 | 4.939 | 0.3% |
| 100 | 3.482 | 1.784 | 1.526 | −0.176 | −0.174 | −0.138 | 2.152 | 0.112 | 2.264 | 0.7% |
| 150 | 2.354 | 1.248 | 1.073 | −0.130 | −0.125 | −0.090 | 1.376 | 0.182 | 1.558 | 1.2% |
| 200 | 1.858 | 1.019 | 0.884 | −0.111 | −0.105 | −0.068 | 1.014 | 0.240 | 1.254 | 1.7% |
| 300 | 1.415 | 0.825 | 0.731 | −0.097 | −0.089 | −0.047 | 0.668 | 0.322 | 0.990 | 2.6% |
| 400 | 1.211 | 0.742 | 0.671 | −0.091 | −0.083 | −0.035 | 0.500 | 0.375 | 0.875 | 3.5% |
| 500 | 1.093 | 0.699 | 0.641 | −0.089 | −0.080 | −0.029 | 0.400 | 0.411 | 0.811 | 4.4% |
| 600 | 1.017 | 0.673 | 0.625 | −0.088 | −0.078 | −0.024 | 0.333 | 0.438 | 0.771 | 5.3% |
| 750 | 0.942 | 0.650 | 0.611 | −0.086 | −0.076 | −0.020 | 0.267 | 0.468 | 0.735 | 6.6% |
| 900 | 0.894 | 0.638 | 0.605 | −0.085 | −0.074 | −0.017 | 0.222 | 0.490 | 0.712 | 8.0% |

At 300 K the principal values are 0.657, 0.885 and 1.43, and the terms between branches give 33% of the mean. From 300 to 600 K the mean goes as T to the power −0.36, where particles with a classical heat capacity would give −1. The value at 50 K hangs on few modes, and is the least sure.

With the heat capacity C, the mean conductivity gives the diffusivity κ/C, which sets how fast a change of temperature spreads, and the effusivity √(κC), which sets how much heat a surface takes up.

| T (K) | κ (W/(m K)) | C (MJ/(m³ K)) | Diffusivity (mm²/s) | Effusivity (W √s/(m² K)) |
| --- | --- | --- | --- | --- |
| 100 | 2.26 | 1.32 | 1.72 | 1730 |
| 300 | 0.990 | 2.33 | 0.425 | 1520 |
| 600 | 0.771 | 2.68 | 0.288 | 1440 |

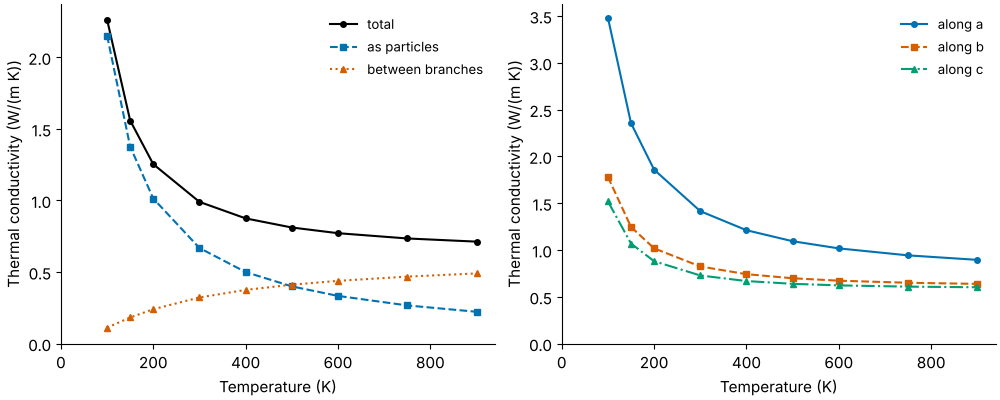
The lattice's thermal conductivity of S108, from the first run (on a mesh, with Lorentzian lines), as the mean over directions with its two parts (left), and in total along the conventional cell's axes (right).

#### Which phonons carry it

| Frequency (THz) | Particle conductivity at 300 K (mW/(m K)) |
| --- | --- |
| 0.00 to 1.07 | 255.6 |
| 1.07 to 2.14 | 258.0 |
| 2.14 to 3.22 | 75.6 |
| 3.22 to 4.29 | 29.5 |
| 4.29 to 5.36 | 16.1 |
| 5.36 to 6.43 | 8.5 |
| 6.43 to 7.50 | 4.1 |
| 7.50 to 8.57 | 0.8 |
| 8.57 to 9.65 | 0.3 |
| 9.65 to 10.72 | 0.8 |
| 10.72 to 11.79 | 0.6 |
| 11.79 to 12.86 | 1.5 |
| 12.86 to 13.93 | 0.9 |
| 13.93 to 15.00 | 0.9 |
| 15.00 to 16.08 | 2.2 |
| 16.08 to 17.15 | 3.4 |
| 17.15 to 18.22 | 1.1 |
| 18.22 to 19.29 | 2.7 |
| 19.29 to 20.36 | 4.3 |
| 20.36 to 21.44 | 1.1 |

| Mean free path up to (nm) | Share of the particle conductivity |
| --- | --- |
| 0.12 | 0.3% |
| 0.24 | 1.5% |
| 0.48 | 4.4% |
| 0.96 | 10.8% |
| 1.9 | 20.4% |
| 3.9 | 33.0% |
| 7.7 | 49.3% |
| 15 | 70.4% |
| 31 | 82.5% |

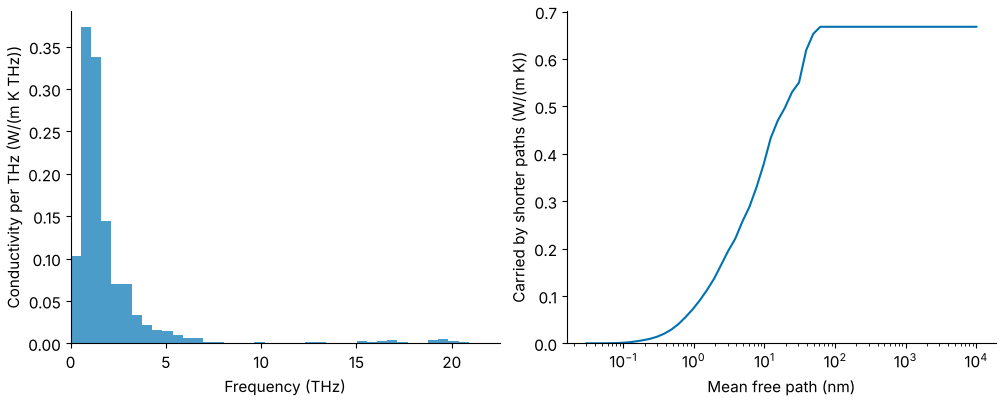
Which phonons of S108 carry the particle part of the conductivity at 300 K, by frequency (left) and accumulated over mean free path (right). Half of it comes from under 1.3 THz, and half from paths shorter than 7.9 nm.

Walls a distance L apart add a rate of about v/L to each mode. This is the mean conductivity with them, taking the terms between branches as unchanged, beside that of an isotopically pure crystal.

| T (K) | Large crystal | L = 10 nm | L = 30 nm | L = 100 nm | L = 1,000 nm | No isotopes |
| --- | --- | --- | --- | --- | --- | --- |
| 100 | 2.26 | 0.777 | 1.20 | 1.67 | 2.16 | 2.29 |
| 300 | 0.990 | 0.701 | 0.825 | 0.920 | 0.981 | 0.994 |
| 600 | 0.771 | 0.671 | 0.722 | 0.753 | 0.769 | 0.772 |

#### Convergence

At 300 K, as means over directions in W/(m K):

| Run | Wave vectors | Range of the constants (Å) | As particles | Between branches | Total |
| --- | --- | --- | --- | --- | --- |
| Main | 147 | 5.18 | 0.668 | 0.322 | 0.990 |
| Coarser mesh | 50 | 5.18 | 0.602 | 0.327 | 0.929 |
| Coarser mesh and shorter range | 50 | 4.25 | 0.577 | 0.329 | 0.906 |

The bar below also uses the test against r²SCAN+rVV10 that was made for the thermal expansion, in which the potential's harmonic forces were 1.03 times DFT's, and its anharmonic ones 0.86 times.

The runs' differences give an error bar on the mean at 300 K. Where the finer mesh gives more, what a mesh misses is taken to go as its spacing. The particle part goes as the harmonic constants to the power 3.5, over the square of the cubic ones, and the coherence roughly as the root of the harmonic ones. Scaling each set to match DFT's forces gives the last two rows.

| Source | Arithmetic | Change (W/(m K)) |
| --- | --- | --- |
| Mesh, carried on to an endless one | (0.990 − 0.929)/(∛(147/50) − 1) | 0.141 |
| Range of the constants | 0.906 − 0.929 | −0.023 |
| The potential against DFT, in the particle part | 0.668 × (0.86²/1.03^3.5 − 1) | −0.223 |
| The potential against DFT, in the coherence | 0.322 × (1/√1.03 − 1) | −0.005 |

The root of the sum of their squares is 0.265 W/(m K).

A finite mesh misses the longest sound waves, and relaxation times treat collisions that keep the crystal momentum as if they resisted the flow. Both tend to make the value too low, and leaving out four-phonon scattering and defects makes it too high.

### The polymorph's values

At 300 K the mean is 1.0 ± 0.3 W/(m K). That bar is the mean's alone, and covers the mesh and the range of the third-order constants, and the potential's difference from DFT. It doesn't cover the harmonic supercell's size, four-phonon scattering, the shift of frequencies with temperature or defects, which may matter more.

At 300 K S108 conducts 1.41, 0.824 and 0.728 W/(m K) along its conventional axes a, b and c. Half of its particle part comes from mean free paths under 7.9 nm, and grains of 30 nm would bring the mean down to 0.825 W/(m K).

The potential has no spins, so magnetic order, its heat capacity and its coupling to the lattice are left out. For Sr in S108 41% of the rms force isn't harmonic at 600 K, so that element's motion is rough from there. No separate long-range electric term is added to the phonons, so the splitting of longitudinal from transverse optical modes is missing at Γ and rough near it. In the test of the potential in S108, DFT's energies don't match its forces, so a run probably ended in another electronic state, or hadn't settled. The force ratios there, and the bars that use them, are rough. The values are for a perfect crystal, and assume that the phase survives at each temperature.



## Powder patterns and thermal motion of polymorph S108

DFT here is VASP in r²SCAN+rVV10.

The phonons here are calculated in the learned interatomic potential that was used for the structure search.

A powder pattern is how a laboratory would recognise the phase. The lines' places follow from the cell by Bragg's law, λ = 2d sin θ, and their strengths from the structure factor F = Σ f·exp(−2π² g·U·g)·exp(2πi g·r), summed over the atoms. Here g is the reciprocal vector of length 1/d, r an atom's place, U its tensor of mean square displacements, and f its scattering strength. For X-rays f starts at the atomic number and falls with sin θ/λ, and for neutrons it's a fixed length, which doesn't grow with the atomic number. Both come from standard tables for neutral, natural atoms. The wavelength is set to λ = 1.5406 Å (copper Kα₁) throughout.

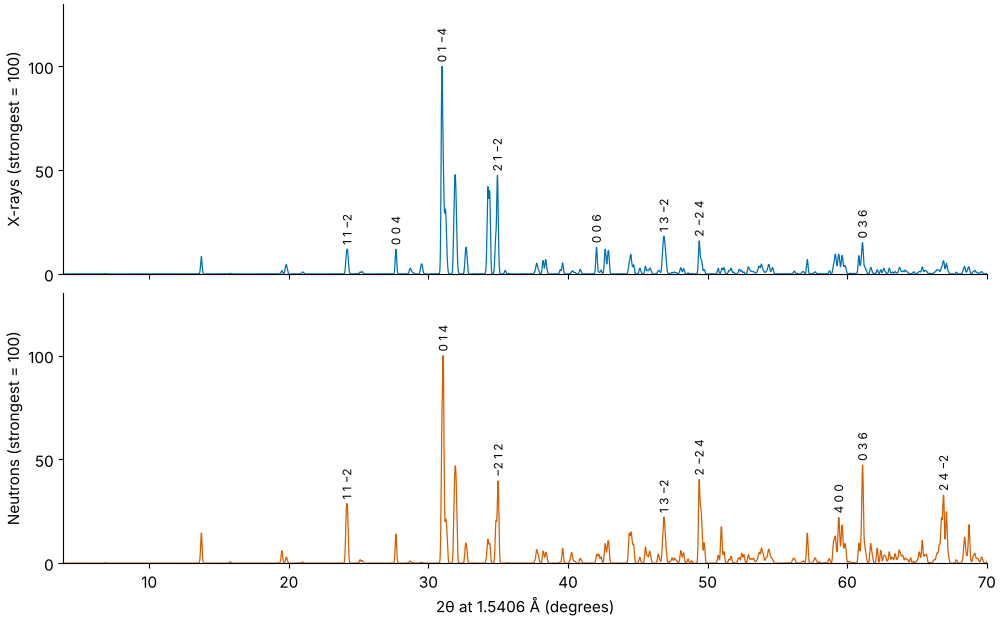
The calculated powder pattern of S108, for X-rays (top) and neutrons (bottom). Lines are given a full width of 0.12°, and some strong peaks are labelled, in the conventional cell of S108, by the reflection that adds the most at their top.

### Polymorph S108

DFT's static cell, in P1, has a = 6.215, b = 6.413 and c = 12.846 Å, with α = 90.4°, β = 90.1° and γ = 90.4°. The thermal strain comes from the learned potential's phonons in twelve strained cells. To first order it is the elastic compliance times Σ E·γ/V, where E is a mode's energy with its zero-point part, γ its Grüneisen tensor and V the volume. At 300 K that gives 0.11%, 0.48% and 0.29% along a, b and c. The cell then has a = 6.221, b = 6.444 and c = 12.882 Å, with α = 90.2°, β = 89.6° and γ = 90.0°, which is 0.9% larger in volume. The fractional coordinates are left as DFT's.

#### Thermal motion

An atom of mass m has U = Σ E·e·e*/(m·ω²), averaged over the mesh's wave vectors and summed over the branches, where E is a mode's energy with its zero-point part and e the atom's part of its eigenvector. These come from the learned potential's harmonic phonons, on a mesh of 10×10×4. A finite mesh misses a little of the longest waves' motion. At 300 K the distinct sites have the following, in Å², with B = 8π²U for the mean.

| Element and Wyckoff letter | x | y | z | Least U | Middle | Greatest | Mean U | B |
| --- | --- | --- | --- | --- | --- | --- | --- | --- |
| O a | 0.1160 | 0.3334 | 0.8708 | 0.0137 | 0.0147 | 0.0187 | 0.0157 | 1.24 |
| O a | 0.4081 | 0.0933 | 0.6619 | 0.0089 | 0.0143 | 0.0194 | 0.0142 | 1.12 |
| O a | 0.6112 | 0.1173 | 0.9646 | 0.0136 | 0.0157 | 0.0181 | 0.0158 | 1.25 |
| O a | 0.0771 | 0.6782 | 0.5504 | 0.0096 | 0.0138 | 0.0150 | 0.0128 | 1.01 |
| O a | 0.9146 | 0.7128 | 0.8441 | 0.0094 | 0.0142 | 0.0214 | 0.0150 | 1.19 |
| O a | 0.9318 | 0.1372 | 0.6591 | 0.0103 | 0.0142 | 0.0348 | 0.0198 | 1.56 |
| O a | 0.5759 | 0.5003 | 0.6363 | 0.0096 | 0.0146 | 0.0148 | 0.0130 | 1.03 |
| O a | 0.4198 | 0.6847 | 0.8577 | 0.0105 | 0.0147 | 0.0355 | 0.0202 | 1.60 |
| O a | 0.1744 | 0.3237 | 0.3729 | 0.0113 | 0.0140 | 0.0188 | 0.0147 | 1.16 |
| O a | 0.3277 | 0.1237 | 0.1635 | 0.0100 | 0.0139 | 0.0165 | 0.0135 | 1.06 |
| O a | 0.6729 | 0.1261 | 0.4776 | 0.0120 | 0.0139 | 0.0175 | 0.0145 | 1.14 |
| O a | 0.0782 | 0.6573 | 0.0520 | 0.0094 | 0.0137 | 0.0184 | 0.0138 | 1.09 |
| O a | 0.9085 | 0.6682 | 0.3398 | 0.0091 | 0.0154 | 0.0182 | 0.0142 | 1.12 |
| O a | 0.8383 | 0.0648 | 0.1482 | 0.0093 | 0.0158 | 0.0357 | 0.0203 | 1.60 |
| O a | 0.6600 | 0.4817 | 0.1385 | 0.0102 | 0.0133 | 0.0185 | 0.0140 | 1.11 |
| O a | 0.4150 | 0.7250 | 0.3663 | 0.0102 | 0.0139 | 0.0169 | 0.0137 | 1.08 |
| Co a | 0.6701 | 0.2312 | 0.6223 | 0.0098 | 0.0112 | 0.0137 | 0.0116 | 0.91 |
| Co a | 0.1666 | 0.6196 | 0.9195 | 0.0096 | 0.0100 | 0.0146 | 0.0114 | 0.90 |
| Co a | 0.5904 | 0.2118 | 0.1076 | 0.0101 | 0.0109 | 0.0175 | 0.0128 | 1.01 |
| Co a | 0.1591 | 0.6121 | 0.4175 | 0.0098 | 0.0113 | 0.0154 | 0.0121 | 0.96 |
| Cu a | 0.3564 | 0.2030 | 0.9140 | 0.0146 | 0.0151 | 0.0196 | 0.0164 | 1.30 |
| Cu a | 0.4163 | 0.9096 | 0.7711 | 0.0115 | 0.0148 | 0.0169 | 0.0144 | 1.14 |
| Cu a | 0.9277 | 0.9412 | 0.7598 | 0.0119 | 0.0149 | 0.0172 | 0.0147 | 1.16 |
| Cu a | 0.7151 | 0.5962 | 0.7530 | 0.0116 | 0.0148 | 0.0178 | 0.0147 | 1.16 |
| Cu a | 0.8569 | 0.2247 | 0.9079 | 0.0136 | 0.0147 | 0.0205 | 0.0163 | 1.28 |
| Cu a | 0.2149 | 0.9125 | 0.5979 | 0.0111 | 0.0149 | 0.0177 | 0.0146 | 1.15 |
| Cu a | 0.4226 | 0.2143 | 0.4212 | 0.0112 | 0.0133 | 0.0197 | 0.0147 | 1.16 |
| Cu a | 0.3726 | 0.9453 | 0.2754 | 0.0132 | 0.0135 | 0.0193 | 0.0153 | 1.21 |
| Cu a | 0.8737 | 0.8945 | 0.2580 | 0.0106 | 0.0147 | 0.0169 | 0.0141 | 1.11 |
| Cu a | 0.5489 | 0.5977 | 0.2548 | 0.0116 | 0.0143 | 0.0200 | 0.0153 | 1.21 |
| Cu a | 0.9266 | 0.2083 | 0.4212 | 0.0130 | 0.0161 | 0.0180 | 0.0157 | 1.24 |
| Cu a | 0.1885 | 0.8974 | 0.1045 | 0.0111 | 0.0150 | 0.0216 | 0.0159 | 1.26 |
| Sr a | 0.6962 | 0.7503 | 0.5027 | 0.0104 | 0.0114 | 0.0186 | 0.0135 | 1.06 |
| Sr a | 0.1954 | 0.4246 | 0.6878 | 0.0103 | 0.0119 | 0.0201 | 0.0141 | 1.11 |
| Sr a | 0.6946 | 0.7538 | 0.0055 | 0.0095 | 0.0128 | 0.0258 | 0.0160 | 1.27 |
| Sr a | 0.0424 | 0.3954 | 0.1917 | 0.0096 | 0.0136 | 0.0155 | 0.0129 | 1.02 |

| T (K) | Mean U of O | Mean U of Co | Mean U of Cu | Mean U of Sr |
| --- | --- | --- | --- | --- |
| 0 | 0.0038 | 0.0021 | 0.0025 | 0.0020 |
| 100 | 0.0065 | 0.0045 | 0.0056 | 0.0051 |
| 200 | 0.0108 | 0.0082 | 0.0103 | 0.0095 |
| 300 | 0.0153 | 0.0120 | 0.0152 | 0.0141 |
| 400 | 0.0200 | 0.0158 | 0.0201 | 0.0187 |
| 600 | 0.0295 | 0.0236 | 0.0300 | 0.0280 |
| 900 | 0.0439 | 0.0353 | 0.0450 | 0.0420 |

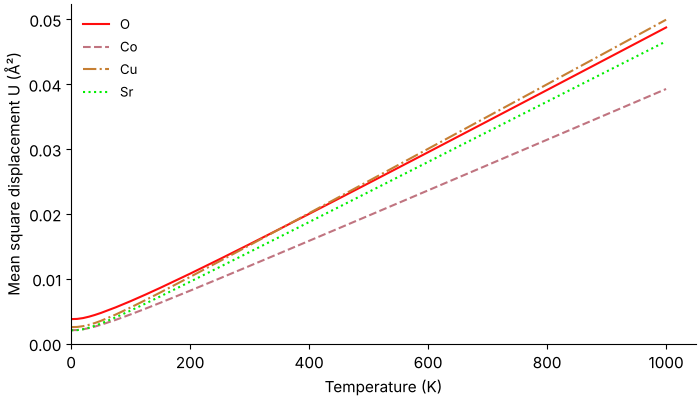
The harmonic mean square displacement along one direction in S108, averaged over directions and over each element's atoms. What remains at 0 K is zero-point motion.

#### The strongest X-ray line, worked through

For 0 1 −4, d = 2.8854 Å, so 2θ = 30.97° and sin θ/λ = 0.1733 per Å. Each element's sum is over its atoms in the calculated cell of 36, and holds their phases and thermal factors.

| Element | f (electrons) | Sum, real part | Imaginary part |
| --- | --- | --- | --- |
| O | 6.08 | −3.597 | 4.384 |
| Co | 22.04 | 1.958 | −2.605 |
| Cu | 24.51 | −4.797 | −5.038 |
| Sr | 31.15 | −1.297 | −3.505 |

Adding f times each sum gives |F| = 296.8 electrons. The line's strength is |F|² times the number of equivalent reflections, 2, times the Lorentz and polarisation factor (1 + cos²2θ)/(sin²θ·cos θ) = 25.3. Neutrons have the same form without the factor 1 + cos²2θ.

#### Lines

From 2θ = 3.1° to 70°, 334 distinct reflections reach 1% of the strongest for X-rays or for neutrons. These are the 150 strongest. Reflections that overlap are listed apart.

| h k l | d (Å) | 2θ (°) | Equivalents | X-ray F (electrons) | X-ray strength (strongest = 100) | Neutron F (fm) | Neutron strength (strongest = 100) |
| --- | --- | --- | --- | --- | --- | --- | --- |
| 0 1 0 | 6.4437 | 13.73 | 2 | 37.5 | 8.7 | 16.9 | 14.9 |
| 0 0 2 | 6.4410 | 13.74 | 2 | 38.3 | 9.0 | 17.8 | 16.3 |
| 0 1 2 | 4.5463 | 19.51 | 2 | 33.2 | 3.3 | 22.0 | 12.6 |
| 1 1 0 | 4.4773 | 19.81 | 2 | 43.6 | 5.5 | 13.7 | 4.7 |
| 1 −1 2 | 3.6873 | 24.12 | 2 | 90.7 | 15.9 | 51.9 | 46.4 |
| 1 1 −2 | 3.6733 | 24.21 | 2 | 100.2 | 19.2 | 51.9 | 46.1 |
| 0 2 0 | 3.2219 | 27.67 | 2 | 85.5 | 10.6 | 36.1 | 17.2 |
| 0 0 4 | 3.2205 | 27.68 | 2 | 101.0 | 14.7 | 31.2 | 12.9 |
| 2 0 1 | 3.0281 | 29.47 | 2 | 78.8 | 7.8 | 8.7 | 0.9 |
| 2 0 −1 | 3.0194 | 29.56 | 2 | 74.3 | 6.9 | 6.6 | 0.5 |
| 0 2 −2 | 2.8861 | 30.96 | 2 | 294.8 | 98.7 | 74.1 | 58.7 |
| 0 1 −4 | 2.8854 | 30.97 | 2 | 296.8 | 100.0 | 76.4 | 62.5 |
| 0 2 2 | 2.8768 | 31.06 | 2 | 204.8 | 47.3 | 94.0 | 94.1 |
| 0 1 4 | 2.8761 | 31.07 | 2 | 185.3 | 38.7 | 97.0 | 100.0 |
| 1 0 4 | 2.8674 | 31.17 | 2 | 170.6 | 32.6 | 36.5 | 14.1 |
| 1 2 0 | 2.8618 | 31.23 | 2 | 118.6 | 15.7 | 28.7 | 8.7 |
| 1 −2 0 | 2.8601 | 31.25 | 2 | 176.8 | 34.8 | 50.7 | 27.0 |
| 1 0 −4 | 2.8527 | 31.33 | 2 | 101.0 | 11.3 | 47.7 | 23.9 |
| 2 0 2 | 2.8080 | 31.84 | 2 | 233.2 | 58.1 | 69.4 | 48.9 |
| 2 1 0 | 2.8021 | 31.91 | 2 | 113.7 | 13.8 | 55.8 | 31.5 |
| 2 −1 0 | 2.8005 | 31.93 | 2 | 239.7 | 61.1 | 63.3 | 40.5 |
| 2 0 −2 | 2.7942 | 32.01 | 2 | 151.8 | 24.4 | 65.6 | 43.3 |
| 1 2 1 | 2.7933 | 32.02 | 2 | 92.0 | 8.9 | 21.8 | 4.8 |
| 2 1 1 | 2.7403 | 32.65 | 2 | 102.1 | 10.6 | 33.5 | 10.9 |
| 2 1 −1 | 2.7358 | 32.71 | 2 | 98.6 | 9.8 | 24.2 | 5.7 |
| −2 1 1 | 2.7324 | 32.75 | 2 | 111.8 | 12.6 | 31.6 | 9.6 |
| 1 1 4 | 2.6166 | 34.24 | 2 | 198.9 | 36.1 | 29.4 | 7.7 |
| 1 2 2 | 2.6146 | 34.27 | 2 | 225.6 | 46.4 | 30.1 | 8.0 |
| 1 1 −4 | 2.6123 | 34.30 | 2 | 47.1 | 2.0 | 24.8 | 5.5 |
| −1 2 2 | 2.6077 | 34.36 | 2 | 178.0 | 28.7 | 18.1 | 2.9 |
| −1 1 4 | 2.6047 | 34.40 | 2 | 252.5 | 57.7 | 43.6 | 16.7 |
| 2 −1 2 | 2.5753 | 34.81 | 2 | 182.6 | 29.4 | 22.5 | 4.4 |
| 2 1 2 | 2.5732 | 34.84 | 2 | 76.9 | 5.2 | 64.6 | 35.9 |
| 2 1 −2 | 2.5658 | 34.94 | 2 | 324.6 | 92.1 | 54.4 | 25.3 |
| −2 1 2 | 2.5613 | 35.00 | 2 | 126.8 | 14.0 | 91.6 | 71.5 |
| 1 2 3 | 2.3806 | 37.76 | 2 | 115.6 | 9.8 | 41.4 | 12.7 |
| −1 2 3 | 2.3733 | 37.88 | 2 | 73.9 | 4.0 | 32.6 | 7.8 |
| 2 −1 3 | 2.3537 | 38.21 | 2 | 129.2 | 12.0 | 33.5 | 8.2 |
| 2 1 3 | 2.3509 | 38.25 | 2 | 59.1 | 2.5 | 28.4 | 5.8 |
| 2 1 −3 | 2.3424 | 38.40 | 2 | 138.3 | 13.6 | 34.8 | 8.7 |
| −2 1 3 | 2.3378 | 38.48 | 2 | 68.5 | 3.3 | 29.4 | 6.2 |
| 0 2 4 | 2.2731 | 39.62 | 2 | 130.7 | 11.3 | 47.3 | 15.2 |
| 2 2 0 | 2.2386 | 40.25 | 2 | 17.1 | 0.2 | 32.3 | 6.9 |
| 0 3 0 | 2.1479 | 42.03 | 2 | 148.4 | 12.8 | 21.3 | 2.8 |
| 0 0 6 | 2.1470 | 42.05 | 2 | 159.0 | 14.7 | 22.1 | 3.0 |
| 1 2 −4 | 2.1399 | 42.20 | 2 | 29.9 | 0.5 | 31.1 | 5.9 |
| −1 2 4 | 2.1317 | 42.37 | 2 | 82.3 | 3.9 | 32.8 | 6.5 |
| 2 1 4 | 2.1181 | 42.65 | 2 | 147.9 | 12.3 | 38.4 | 8.8 |
| 2 −2 2 | 2.1180 | 42.65 | 2 | 101.4 | 5.8 | 32.5 | 6.3 |
| 2 2 2 | 2.1157 | 42.70 | 2 | 126.9 | 9.0 | 31.0 | 5.7 |
| 2 1 −4 | 2.1098 | 42.83 | 2 | 89.2 | 4.4 | 42.7 | 10.8 |
| −2 2 2 | 2.1084 | 42.86 | 2 | 132.4 | 9.8 | 30.3 | 5.4 |
| −2 1 4 | 2.1055 | 42.92 | 2 | 172.1 | 16.4 | 52.4 | 16.2 |
| 0 3 −2 | 2.0401 | 44.37 | 2 | 97.9 | 4.9 | 52.1 | 15.1 |
| 0 1 −6 | 2.0394 | 44.38 | 2 | 103.1 | 5.5 | 49.8 | 13.8 |
| 0 3 2 | 2.0351 | 44.48 | 2 | 118.0 | 7.1 | 40.4 | 9.1 |
| 0 1 6 | 2.0345 | 44.50 | 2 | 143.9 | 10.6 | 47.9 | 12.7 |
| 1 0 6 | 2.0335 | 44.52 | 2 | 35.3 | 0.6 | 32.2 | 5.7 |
| 1 3 0 | 2.0308 | 44.58 | 2 | 101.9 | 5.3 | 49.0 | 13.3 |
| 1 0 −6 | 2.0256 | 44.70 | 2 | 133.3 | 9.0 | 56.9 | 17.8 |
| 2 0 5 | 1.9904 | 45.54 | 2 | 66.5 | 2.1 | 33.9 | 6.1 |
| 2 −2 3 | 1.9899 | 45.55 | 2 | 107.9 | 5.6 | 43.6 | 10.1 |
| 2 2 −3 | 1.9837 | 45.70 | 2 | 86.8 | 3.6 | 35.5 | 6.7 |
| 3 0 2 | 1.9776 | 45.85 | 2 | 84.3 | 3.4 | 33.3 | 5.8 |
| 3 1 1 | 1.9531 | 46.46 | 2 | 79.5 | 2.9 | 39.4 | 8.0 |
| 1 −1 6 | 1.9412 | 46.76 | 2 | 152.1 | 10.6 | 45.0 | 10.3 |
| 1 −3 2 | 1.9393 | 46.81 | 2 | 135.9 | 8.4 | 39.9 | 8.1 |
| 1 3 −2 | 1.9377 | 46.85 | 2 | 169.9 | 13.1 | 53.8 | 14.7 |
| 1 1 6 | 1.9372 | 46.86 | 2 | 128.3 | 7.5 | 46.9 | 11.1 |
| 1 3 2 | 1.9358 | 46.90 | 2 | 131.1 | 7.8 | 47.7 | 11.5 |
| 1 1 −6 | 1.9346 | 46.93 | 2 | 160.5 | 11.7 | 51.6 | 13.5 |
| −1 3 2 | 1.9327 | 46.98 | 2 | 160.4 | 11.6 | 48.8 | 12.0 |
| −1 1 6 | 1.9301 | 47.04 | 2 | 123.9 | 6.9 | 37.0 | 6.9 |
| −1 2 5 | 1.9081 | 47.62 | 2 | 68.6 | 2.1 | 33.0 | 5.4 |
| 3 1 2 | 1.8903 | 48.10 | 2 | 97.1 | 4.0 | 36.5 | 6.5 |
| −3 1 2 | 1.8832 | 48.29 | 2 | 107.0 | 4.9 | 40.6 | 7.9 |
| 2 −2 4 | 1.8436 | 49.39 | 2 | 285.3 | 32.8 | 133.3 | 82.3 |
| 2 2 4 | 1.8397 | 49.51 | 2 | 152.6 | 9.3 | 94.7 | 41.4 |
| 1 3 −3 | 1.8371 | 49.58 | 2 | 83.5 | 2.8 | 33.5 | 5.2 |
| 2 2 −4 | 1.8367 | 49.59 | 2 | 132.8 | 7.0 | 73.0 | 24.5 |
| −2 2 4 | 1.8310 | 49.76 | 2 | 105.8 | 4.4 | 67.1 | 20.6 |
| 3 1 3 | 1.7972 | 50.76 | 2 | 120.2 | 5.5 | 42.9 | 8.2 |
| 0 3 −4 | 1.7903 | 50.97 | 2 | 6.0 | 0.0 | 59.5 | 15.6 |
| 0 2 −6 | 1.7900 | 50.98 | 2 | 27.0 | 0.3 | 58.8 | 15.2 |
| −3 1 3 | 1.7884 | 51.03 | 2 | 120.7 | 5.5 | 48.3 | 10.2 |
| 0 3 4 | 1.7836 | 51.17 | 2 | 112.6 | 4.7 | 45.2 | 8.9 |
| 2 −3 0 | 1.7669 | 51.69 | 2 | 96.6 | 3.4 | 35.1 | 5.3 |
| 3 −2 0 | 1.7432 | 52.45 | 2 | 75.5 | 2.0 | 46.5 | 9.1 |
| 3 0 −4 | 1.7386 | 52.60 | 2 | 74.9 | 2.0 | 46.0 | 8.9 |
| 2 3 2 | 1.7051 | 53.71 | 2 | 103.9 | 3.6 | 38.7 | 6.0 |
| 2 1 −6 | 1.7010 | 53.85 | 2 | 75.0 | 1.9 | 39.0 | 6.1 |
| −2 3 2 | 1.7009 | 53.86 | 2 | 141.3 | 6.6 | 41.6 | 7.0 |
| −2 1 6 | 1.6978 | 53.96 | 2 | 92.9 | 2.8 | 43.0 | 7.4 |
| 3 1 4 | 1.6869 | 54.34 | 2 | 100.7 | 3.3 | 38.7 | 5.9 |
| 3 2 2 | 1.6850 | 54.41 | 2 | 143.1 | 6.6 | 45.5 | 8.2 |
| −3 1 4 | 1.6774 | 54.68 | 2 | 128.3 | 5.3 | 22.6 | 2.0 |
| 0 4 0 | 1.6109 | 57.13 | 2 | 166.2 | 8.0 | 70.0 | 17.9 |
| 0 0 8 | 1.6102 | 57.16 | 2 | 125.0 | 4.5 | 54.8 | 11.0 |
| 0 4 −2 | 1.5643 | 59.00 | 2 | 105.8 | 3.0 | 47.2 | 7.8 |
| 0 1 −8 | 1.5637 | 59.03 | 2 | 136.3 | 5.0 | 59.0 | 12.1 |
| −3 1 5 | 1.5613 | 59.12 | 2 | 105.4 | 3.0 | 42.7 | 6.3 |
| 1 0 8 | 1.5613 | 59.13 | 2 | 155.5 | 6.5 | 51.6 | 9.3 |
| 1 4 0 | 1.5598 | 59.19 | 2 | 123.3 | 4.1 | 42.5 | 6.2 |
| 1 −4 0 | 1.5592 | 59.21 | 2 | 141.4 | 5.3 | 42.5 | 6.3 |
| 1 0 −8 | 1.5565 | 59.33 | 2 | 140.8 | 5.3 | 40.8 | 5.7 |
| 4 0 0 | 1.5553 | 59.37 | 2 | 184.8 | 9.1 | 88.8 | 27.2 |
| 2 −2 6 | 1.5547 | 59.40 | 2 | 129.3 | 4.4 | 46.1 | 7.3 |
| 2 −3 4 | 1.5536 | 59.45 | 2 | 181.0 | 8.7 | 78.3 | 21.1 |
| 2 3 −4 | 1.5497 | 59.61 | 2 | 198.0 | 10.3 | 75.8 | 19.7 |
| 2 2 −6 | 1.5482 | 59.68 | 2 | 178.6 | 8.4 | 64.4 | 14.2 |
| 4 0 1 | 1.5453 | 59.80 | 2 | 134.4 | 4.7 | 54.5 | 10.2 |
| 4 0 −1 | 1.5429 | 59.90 | 2 | 116.4 | 3.5 | 45.0 | 6.9 |
| 0 3 −6 | 1.5215 | 60.83 | 2 | 270.9 | 18.5 | 78.2 | 20.4 |
| 1 −1 8 | 1.5187 | 60.96 | 2 | 135.1 | 4.6 | 49.7 | 8.2 |
| 1 −4 2 | 1.5174 | 61.02 | 2 | 154.8 | 6.0 | 52.9 | 9.3 |
| 1 4 −2 | 1.5168 | 61.04 | 2 | 106.1 | 2.8 | 48.4 | 7.7 |
| 0 3 6 | 1.5154 | 61.10 | 2 | 323.7 | 26.1 | 157.4 | 81.8 |
| 1 1 −8 | 1.5144 | 61.15 | 2 | 90.4 | 2.0 | 48.5 | 7.8 |
| 4 1 0 | 1.5121 | 61.25 | 2 | 143.1 | 5.1 | 55.2 | 10.0 |
| −1 1 8 | 1.5116 | 61.27 | 2 | 69.9 | 1.2 | 40.8 | 5.5 |
| 4 0 −2 | 1.5097 | 61.36 | 2 | 109.7 | 3.0 | 41.0 | 5.5 |
| 4 1 1 | 1.5027 | 61.67 | 2 | 105.3 | 2.7 | 66.8 | 14.5 |
| −4 1 1 | 1.5001 | 61.79 | 2 | 55.1 | 0.7 | 48.3 | 7.6 |
| 3 3 0 | 1.4924 | 62.15 | 2 | 128.5 | 4.0 | 69.2 | 15.4 |
| 3 0 −6 | 1.4869 | 62.40 | 2 | 134.1 | 4.3 | 64.1 | 13.2 |
| 4 1 2 | 1.4738 | 63.02 | 2 | 72.3 | 1.2 | 43.7 | 6.0 |
| 4 0 3 | 1.4653 | 63.43 | 2 | 101.6 | 2.4 | 54.2 | 9.2 |
| 4 0 −3 | 1.4594 | 63.72 | 2 | 127.7 | 3.7 | 61.1 | 11.6 |
| 3 1 6 | 1.4568 | 63.84 | 2 | 73.7 | 1.2 | 43.6 | 5.9 |
| 3 3 2 | 1.4545 | 63.96 | 2 | 79.0 | 1.4 | 40.5 | 5.1 |
| 2 4 0 | 1.4309 | 65.14 | 2 | 91.0 | 1.8 | 50.2 | 7.6 |
| 2 0 −8 | 1.4263 | 65.37 | 2 | 128.3 | 3.5 | 59.3 | 10.5 |
| 2 −2 7 | 1.4263 | 65.38 | 2 | 128.1 | 3.5 | 65.6 | 12.9 |
| 2 2 −7 | 1.4204 | 65.68 | 2 | 113.3 | 2.7 | 52.5 | 8.2 |
| 1 2 8 | 1.4029 | 66.60 | 2 | 69.5 | 1.0 | 62.4 | 11.4 |
| 2 −1 8 | 1.4005 | 66.74 | 2 | 129.9 | 3.5 | 99.0 | 28.5 |
| −1 4 4 | 1.4004 | 66.74 | 2 | 46.4 | 0.4 | 47.6 | 6.6 |
| 4 −2 0 | 1.4003 | 66.75 | 2 | 75.7 | 1.2 | 44.5 | 5.8 |
| 2 1 8 | 1.3985 | 66.84 | 2 | 131.8 | 3.6 | 60.5 | 10.6 |
| 2 −4 2 | 1.3980 | 66.87 | 2 | 149.4 | 4.6 | 99.6 | 28.8 |
| 2 4 −2 | 1.3971 | 66.92 | 2 | 155.6 | 4.9 | 107.0 | 33.2 |
| 2 4 2 | 1.3967 | 66.94 | 2 | 119.6 | 2.9 | 59.3 | 10.2 |
| −2 4 2 | 1.3942 | 67.08 | 2 | 106.9 | 2.3 | 47.6 | 6.6 |
| 2 1 −8 | 1.3938 | 67.10 | 2 | 165.6 | 5.6 | 111.4 | 35.8 |
| 4 2 1 | 1.3934 | 67.12 | 2 | 81.4 | 1.3 | 56.2 | 9.1 |
| 4 −2 2 | 1.3704 | 68.40 | 2 | 159.6 | 5.0 | 50.1 | 7.1 |
| 4 2 2 | 1.3702 | 68.42 | 2 | 100.4 | 2.0 | 76.1 | 16.3 |
| −4 1 4 | 1.3647 | 68.73 | 2 | 109.8 | 2.3 | 82.5 | 19.0 |
| 2 3 −6 | 1.3647 | 68.73 | 2 | 85.9 | 1.4 | 78.9 | 17.4 |
| 2 4 3 | 1.3572 | 69.16 | 2 | 119.6 | 2.7 | 45.0 | 5.6 |

### Limits

As a test, six supercells were drawn from the harmonic phonons' own distribution of displacements, with zero-point motion. This is the rms force that the harmonic constants miss in them, as a share of the whole, at the first of 100, 300 and 600 K where it passes 40%. The test's supercell is smaller than the phonons', and has harmonic constants of its own. A large share need not shift an element's mean frequency much.

| T (K) | All atoms of S108 | O | Co | Cu | Sr |
| --- | --- | --- | --- | --- | --- |
| 600 | 38% | 38% | 38% | 36% | 41% |

Texture, absorption, anomalous scattering and diffuse scattering are left out. The neutron pattern is the nuclei's alone, with no magnetic lines. For Sr in S108 41% of the rms force isn't harmonic at 600 K, so that element's motion is rough from there. No separate long-range electric term is added to the phonons, so the splitting of longitudinal from transverse optical modes is missing at Γ and rough near it. Fluorescence from Co would raise the background at this wavelength (copper Kα₁).

## Local structure and the atoms' vibrations of polymorph S108

The phonons here are calculated in the learned interatomic potential that was used for the structure search.

Total scattering and X-ray absorption fine structure see distances between atoms, blurred by vibration. Neighbours tend to move together, so the blur is less than their separate motions would give. For two atoms joined by the unit vector d, the mean square relative displacement is σ² = d·U₁·d + d·U₂·d − 2⟨(d·u₁)(d·u₂)⟩, where U is an atom's own mean square displacement and the last term is summed over all the phonons with their phases.

### Polymorph S108

The phonons are the learned potential's, from a supercell of 3024 atoms and a mesh of 10×10×4 wave vectors. Distances are those of its static structure, with no thermal expansion.

#### Near contacts

Each row is a set of contacts that symmetry makes equal, in the first shell of its two elements. Two elements are listed if their shortest distance is within 1.25 times the larger of their nearest-neighbour distances. A shell ends at the widest gap in their distances that begins within 1.35 times the shortest. σ² is in Å². The last column is the share of the two atoms' separate motion at 300 K that their moving together removes.

| Pair | Length (Å) | In the primitive cell | σ² at 20 K | σ² at 100 K | σ² at 200 K | σ² at 300 K | σ² at 450 K | σ² at 600 K | Correlation |
| --- | --- | --- | --- | --- | --- | --- | --- | --- | --- |
| Co–O | 1.790 | 1 | 0.0021 | 0.0021 | 0.0022 | 0.0024 | 0.0029 | 0.0036 | 88% |
| Co–O | 1.798 | 1 | 0.0022 | 0.0022 | 0.0023 | 0.0026 | 0.0031 | 0.0038 | 88% |
| Co–O | 1.814 | 1 | 0.0022 | 0.0022 | 0.0023 | 0.0026 | 0.0031 | 0.0038 | 87% |
| Co–O | 1.837 | 1 | 0.0024 | 0.0025 | 0.0026 | 0.0030 | 0.0037 | 0.0046 | 86% |
| Co–O | 1.839 | 1 | 0.0026 | 0.0027 | 0.0032 | 0.0038 | 0.0049 | 0.0062 | 84% |
| Co–O | 1.839 | 1 | 0.0024 | 0.0024 | 0.0027 | 0.0030 | 0.0038 | 0.0047 | 85% |
| Co–O | 1.846 | 1 | 0.0024 | 0.0025 | 0.0026 | 0.0030 | 0.0037 | 0.0046 | 87% |
| Co–O | 1.868 | 1 | 0.0026 | 0.0027 | 0.0030 | 0.0035 | 0.0045 | 0.0056 | 83% |
| Co–O | 1.870 | 1 | 0.0025 | 0.0026 | 0.0028 | 0.0032 | 0.0040 | 0.0050 | 85% |
| Co–O | 1.878 | 1 | 0.0025 | 0.0026 | 0.0028 | 0.0032 | 0.0040 | 0.0050 | 85% |
| Co–O | 1.912 | 1 | 0.0026 | 0.0027 | 0.0030 | 0.0035 | 0.0045 | 0.0057 | 83% |
| Co–O | 1.927 | 1 | 0.0029 | 0.0029 | 0.0032 | 0.0038 | 0.0048 | 0.0061 | 87% |
| Co–O | 1.930 | 1 | 0.0029 | 0.0029 | 0.0032 | 0.0038 | 0.0049 | 0.0062 | 87% |
| Co–O | 1.931 | 1 | 0.0026 | 0.0027 | 0.0030 | 0.0035 | 0.0045 | 0.0057 | 83% |
| Co–O | 1.948 | 1 | 0.0028 | 0.0029 | 0.0032 | 0.0037 | 0.0048 | 0.0060 | 87% |
| Co–O | 1.959 | 1 | 0.0029 | 0.0030 | 0.0033 | 0.0038 | 0.0050 | 0.0062 | 86% |
| Cu–O | 1.805 | 1 | 0.0022 | 0.0022 | 0.0023 | 0.0026 | 0.0032 | 0.0039 | 88% |
| Cu–O | 1.814 | 1 | 0.0023 | 0.0023 | 0.0024 | 0.0027 | 0.0033 | 0.0041 | 89% |
| Cu–O | 1.814 | 1 | 0.0022 | 0.0023 | 0.0024 | 0.0027 | 0.0033 | 0.0040 | 88% |
| Cu–O | 1.817 | 1 | 0.0022 | 0.0022 | 0.0024 | 0.0026 | 0.0032 | 0.0039 | 91% |
| Cu–O | 1.820 | 1 | 0.0022 | 0.0022 | 0.0024 | 0.0026 | 0.0032 | 0.0039 | 91% |
| Cu–O | 1.822 | 1 | 0.0023 | 0.0023 | 0.0025 | 0.0028 | 0.0034 | 0.0042 | 89% |
| Cu–O | 1.824 | 1 | 0.0022 | 0.0022 | 0.0024 | 0.0027 | 0.0033 | 0.0040 | 88% |
| Cu–O | 1.827 | 1 | 0.0022 | 0.0023 | 0.0024 | 0.0027 | 0.0033 | 0.0041 | 90% |
| Cu–O | 1.829 | 1 | 0.0024 | 0.0024 | 0.0026 | 0.0029 | 0.0036 | 0.0044 | 88% |
| Cu–O | 1.829 | 1 | 0.0022 | 0.0023 | 0.0024 | 0.0027 | 0.0034 | 0.0041 | 88% |
| Cu–O | 1.831 | 1 | 0.0023 | 0.0023 | 0.0025 | 0.0028 | 0.0034 | 0.0042 | 90% |
| Cu–O | 1.832 | 1 | 0.0023 | 0.0023 | 0.0025 | 0.0028 | 0.0034 | 0.0042 | 90% |
| Cu–O | 1.832 | 1 | 0.0024 | 0.0024 | 0.0026 | 0.0029 | 0.0036 | 0.0044 | 88% |
| Cu–O | 1.835 | 1 | 0.0023 | 0.0023 | 0.0025 | 0.0028 | 0.0034 | 0.0042 | 89% |
| Cu–O | 1.838 | 1 | 0.0024 | 0.0025 | 0.0026 | 0.0030 | 0.0037 | 0.0046 | 87% |
| Cu–O | 1.841 | 1 | 0.0024 | 0.0024 | 0.0026 | 0.0029 | 0.0036 | 0.0044 | 90% |
| Cu–O | 1.844 | 1 | 0.0024 | 0.0024 | 0.0026 | 0.0029 | 0.0036 | 0.0045 | 88% |
| Cu–O | 1.844 | 1 | 0.0025 | 0.0025 | 0.0027 | 0.0031 | 0.0038 | 0.0047 | 88% |
| Cu–O | 1.859 | 1 | 0.0025 | 0.0025 | 0.0027 | 0.0032 | 0.0040 | 0.0050 | 86% |
| Cu–O | 1.860 | 1 | 0.0025 | 0.0026 | 0.0028 | 0.0032 | 0.0040 | 0.0050 | 87% |
| Cu–O | 1.862 | 1 | 0.0025 | 0.0025 | 0.0028 | 0.0032 | 0.0040 | 0.0050 | 87% |
| Cu–O | 1.862 | 1 | 0.0025 | 0.0026 | 0.0028 | 0.0032 | 0.0040 | 0.0050 | 87% |
| Cu–O | 1.868 | 1 | 0.0026 | 0.0026 | 0.0028 | 0.0033 | 0.0041 | 0.0051 | 89% |
| Cu–O | 1.873 | 1 | 0.0027 | 0.0027 | 0.0029 | 0.0034 | 0.0043 | 0.0053 | 88% |
| Sr–O | 2.447 | 1 | 0.0037 | 0.0040 | 0.0052 | 0.0067 | 0.0093 | 0.0120 | 79% |
| Sr–O | 2.451 | 1 | 0.0039 | 0.0043 | 0.0057 | 0.0076 | 0.0106 | 0.0138 | 75% |
| Sr–O | 2.459 | 1 | 0.0038 | 0.0042 | 0.0055 | 0.0072 | 0.0100 | 0.0129 | 70% |
| Sr–O | 2.468 | 1 | 0.0038 | 0.0042 | 0.0055 | 0.0072 | 0.0101 | 0.0131 | 77% |
| Sr–O | 2.479 | 1 | 0.0040 | 0.0044 | 0.0059 | 0.0079 | 0.0110 | 0.0143 | 75% |
| Sr–O | 2.481 | 1 | 0.0039 | 0.0043 | 0.0056 | 0.0073 | 0.0102 | 0.0132 | 69% |
| Sr–O | 2.484 | 1 | 0.0039 | 0.0044 | 0.0058 | 0.0077 | 0.0107 | 0.0140 | 72% |
| Sr–O | 2.492 | 1 | 0.0044 | 0.0049 | 0.0067 | 0.0090 | 0.0127 | 0.0166 | 72% |
| Sr–O | 2.497 | 1 | 0.0049 | 0.0058 | 0.0082 | 0.0112 | 0.0160 | 0.0209 | 71% |
| Sr–O | 2.498 | 1 | 0.0039 | 0.0045 | 0.0061 | 0.0081 | 0.0114 | 0.0149 | 67% |
| Sr–O | 2.511 | 1 | 0.0044 | 0.0050 | 0.0068 | 0.0092 | 0.0130 | 0.0169 | 70% |
| Sr–O | 2.520 | 1 | 0.0048 | 0.0053 | 0.0072 | 0.0097 | 0.0138 | 0.0180 | 67% |
| Sr–O | 2.522 | 1 | 0.0043 | 0.0048 | 0.0064 | 0.0086 | 0.0121 | 0.0157 | 65% |
| Sr–O | 2.523 | 1 | 0.0044 | 0.0050 | 0.0067 | 0.0089 | 0.0126 | 0.0164 | 63% |
| Sr–O | 2.529 | 1 | 0.0048 | 0.0057 | 0.0082 | 0.0112 | 0.0160 | 0.0210 | 74% |
| Sr–O | 2.533 | 1 | 0.0044 | 0.0049 | 0.0067 | 0.0089 | 0.0126 | 0.0165 | 63% |
| Sr–O | 2.541 | 1 | 0.0042 | 0.0050 | 0.0071 | 0.0095 | 0.0136 | 0.0177 | 64% |
| Sr–O | 2.551 | 1 | 0.0043 | 0.0051 | 0.0072 | 0.0098 | 0.0139 | 0.0181 | 63% |
| Sr–O | 2.553 | 1 | 0.0050 | 0.0056 | 0.0078 | 0.0105 | 0.0150 | 0.0196 | 65% |
| Sr–O | 2.595 | 1 | 0.0058 | 0.0070 | 0.0103 | 0.0143 | 0.0207 | 0.0272 | 51% |
| Sr–O | 2.698 | 1 | 0.0063 | 0.0089 | 0.0143 | 0.0203 | 0.0297 | 0.0392 | 38% |

Where a shell is narrow, a measurement sees its thermal σ² and the static variance of its lengths added together. By kind, and split at any gap of over 0.2 Å, these are:

| Pair | Contacts in the primitive cell | Mean length (Å) | Static variance (Å²) | Thermal σ² at 20 K (Å²) | At 300 K | Range of lengths (Å) | Range of σ² at 300 K |
| --- | --- | --- | --- | --- | --- | --- | --- |
| Co–O | 16 | 1.874 | 0.0028 | 0.0025 | 0.0033 | 1.790 to 1.959 | 0.0024 to 0.0038 |
| Cu–O | 24 | 1.837 | 0.0003 | 0.0024 | 0.0029 | 1.805 to 1.873 | 0.0026 to 0.0034 |
| Sr–O | 21 | 2.516 | 0.0030 | 0.0044 | 0.0096 | 2.447 to 2.698 | 0.0067 to 0.0203 |

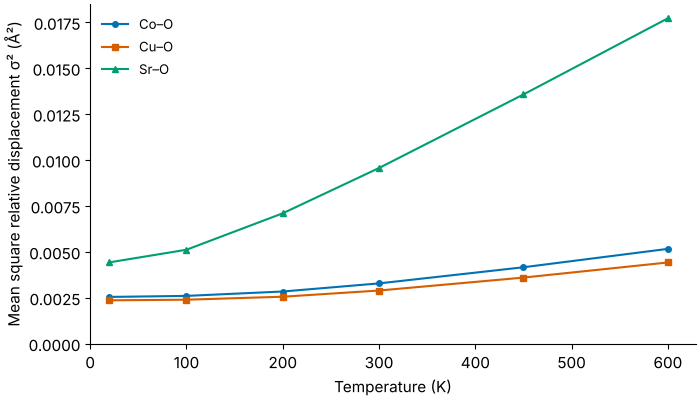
The mean σ² of each kind of near contact in S108. A stiff bond has a small value that rises slowly.

#### Pair distribution

Every pair within 13.5 Å adds a Gaussian of variance σ² at its distance. With ρᵢⱼ(r) the pairs of two elements per Å and per atom, each counted from both of its atoms, ρ the atoms per Å³ and w an element's weight, G(r) = Σ wᵢ·wⱼ·ρᵢⱼ(r)/(⟨w⟩²·r) − 4πr·ρ. Here ρ = 1/14.571. For X-rays w is taken as the atomic number, and for neutrons it is the natural element's scattering length in pymatgen's table. At 300 K, in 1/Å²:

| r (Å) | X-rays | neutrons |
| --- | --- | --- |
| 1.20 | −1.03 | −1.03 |
| 1.30 | −1.12 | −1.12 |
| 1.40 | −1.21 | −1.21 |
| 1.50 | −1.29 | −1.29 |
| 1.60 | −1.38 | −1.38 |
| 1.70 | −1.23 | −1.08 |
| 1.80 | 1.78 | 4.15 |
| 1.90 | 0.86 | 2.13 |
| 2.00 | −1.33 | −1.37 |
| 2.10 | −1.79 | −1.79 |
| 2.20 | −1.88 | −1.86 |
| 2.30 | −1.77 | −1.68 |
| 2.40 | −0.99 | −0.61 |
| 2.50 | 0.00 | 0.53 |
| 2.60 | −0.27 | 0.00 |
| 2.70 | −0.98 | −0.83 |
| 2.80 | −0.94 | −0.82 |
| 2.90 | −0.29 | −0.55 |
| 3.00 | 0.56 | −0.16 |
| 3.10 | 1.30 | 0.60 |
| 3.20 | 2.00 | 1.20 |
| 3.30 | 2.25 | 1.32 |
| 3.40 | 2.12 | 1.30 |
| 3.50 | 2.02 | 1.19 |
| 3.60 | 1.68 | 1.17 |
| 3.70 | 1.10 | 0.79 |
| 3.80 | 0.51 | 0.18 |
| 3.90 | 0.15 | 0.12 |
| 4.00 | −0.19 | −0.02 |
| 4.10 | −0.53 | −0.25 |
| 4.20 | −0.64 | −0.18 |
| 4.30 | −0.58 | 0.09 |
| 4.40 | −0.57 | 0.18 |
| 4.50 | −0.71 | 0.04 |
| 4.60 | −0.86 | −0.09 |
| 4.70 | −0.82 | −0.04 |
| 4.80 | −0.70 | −0.06 |
| 4.90 | −0.67 | −0.34 |
| 5.00 | −0.60 | −0.64 |
| 5.10 | −0.42 | −0.79 |
| 5.20 | −0.34 | −0.92 |
| 5.30 | −0.62 | −1.14 |
| 5.40 | −1.08 | −1.38 |
| 5.50 | −1.38 | −1.47 |
| 5.60 | −1.33 | −1.29 |
| 5.70 | −1.00 | −0.84 |
| 5.80 | −0.60 | −0.30 |
| 5.90 | −0.22 | 0.22 |
| 6.00 | 0.43 | 0.82 |
| 6.10 | 1.60 | 1.57 |
| 6.20 | 2.98 | 2.34 |
| 6.30 | 3.84 | 2.81 |
| 6.40 | 3.72 | 2.71 |
| 6.50 | 2.80 | 1.97 |
| 6.60 | 1.40 | 0.74 |
| 6.70 | −0.09 | −0.52 |
| 6.80 | −1.14 | −1.32 |
| 6.90 | −1.45 | −1.46 |
| 7.00 | −1.12 | −1.09 |
| 7.10 | −0.64 | −0.54 |
| 7.20 | −0.52 | −0.13 |
| 7.30 | −0.80 | 0.00 |
| 7.40 | −1.22 | −0.15 |
| 7.50 | −1.56 | −0.51 |
| 7.60 | −1.68 | −0.86 |
| 7.70 | −1.52 | −0.97 |
| 7.80 | −1.12 | −0.81 |
| 7.90 | −0.66 | −0.54 |
| 8.00 | −0.27 | −0.28 |

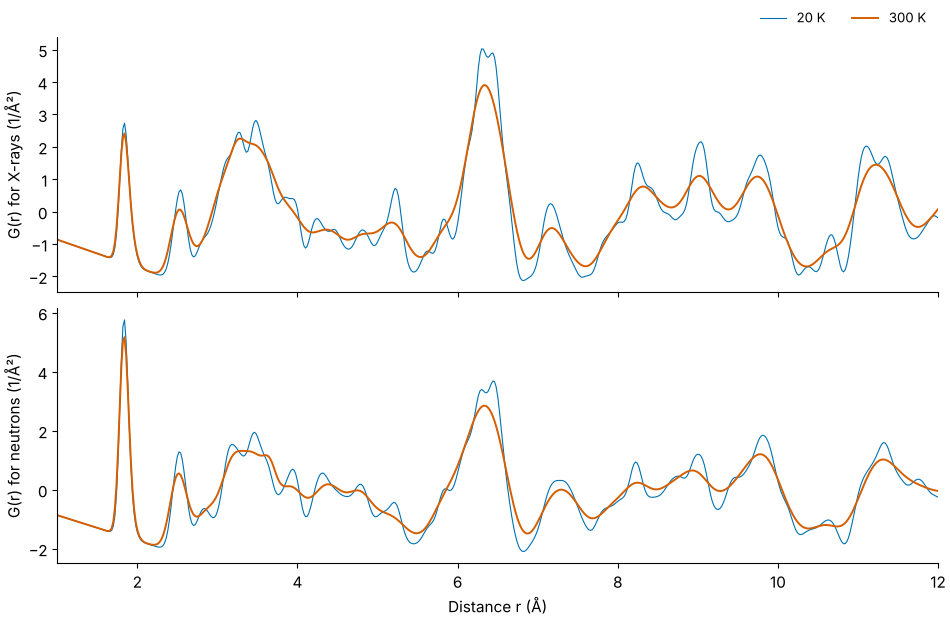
The reduced pair distribution function of S108 at 20 and 300 K, weighted for X-rays and for neutrons. The peaks' widths come from harmonic vibration alone, with no instrument's blur.

#### Kinetic energies and isotopes

An atom's kinetic energy K is half of its share of every mode's energy, and its mean force constant is its mass times its mean square angular frequency. K exceeds the classical 3kT/2 by an amount that, when hot, goes as the force constant over the mass, so among one element's sites the stiffest draws the heavy isotopes most. Modes too soft to count elsewhere are given their classical energy here. For a nominal isotope one unit heavier than the element's mean mass m, whether or not it has one, ln β = (K/kT − 3/2)/(m + 1), to first order in the mass. For the first site below at 300 K that is (56.016/25.852 − 1.5)/(16.00 + 1) = 39.22×10⁻³. Between two phases at equilibrium the difference of their 1000 ln β is the vibrational part of the fractionation, per thousand. In the heaviest elements the nucleus's size matters more.

| Element | Atoms | Nearest neighbour (Å) | K at 20 K (meV) | K at 300 K | K at 600 K | Force constant (N/m) | 1000 ln β at 300 K | At 600 K |
| --- | --- | --- | --- | --- | --- | --- | --- | --- |
| O | 1 | 1.820 | 44.425 | 56.016 | 86.934 | 246 | 39.22 | 10.67 |
| O | 1 | 1.844 | 41.960 | 54.508 | 86.089 | 223 | 35.79 | 9.71 |
| O | 1 | 1.817 | 44.289 | 55.844 | 86.826 | 243 | 38.83 | 10.55 |
| O | 1 | 1.837 | 38.673 | 52.321 | 84.835 | 190 | 30.82 | 8.28 |
| O | 1 | 1.835 | 42.135 | 54.713 | 86.216 | 227 | 36.26 | 9.85 |
| O | 1 | 1.790 | 38.239 | 53.223 | 85.459 | 207 | 32.87 | 8.99 |
| O | 1 | 1.844 | 39.521 | 52.645 | 84.989 | 193 | 31.56 | 8.46 |
| O | 1 | 1.798 | 36.904 | 52.263 | 84.902 | 193 | 30.68 | 8.36 |
| O | 1 | 1.824 | 43.555 | 55.532 | 86.666 | 239 | 38.12 | 10.36 |
| O | 1 | 1.860 | 41.929 | 54.135 | 85.816 | 215 | 34.95 | 9.40 |
| O | 1 | 1.827 | 44.432 | 55.907 | 86.857 | 243 | 38.98 | 10.58 |
| O | 1 | 1.814 | 40.003 | 53.430 | 85.498 | 208 | 33.34 | 9.04 |
| O | 1 | 1.814 | 37.086 | 51.829 | 84.631 | 185 | 29.70 | 8.05 |
| O | 1 | 1.805 | 36.156 | 51.892 | 84.731 | 188 | 29.84 | 8.16 |
| O | 1 | 1.822 | 38.717 | 52.832 | 85.178 | 199 | 31.98 | 8.67 |
| O | 1 | 1.862 | 42.262 | 54.327 | 85.924 | 218 | 35.38 | 9.52 |
| Co | 1 | 1.790 | 21.852 | 44.447 | 80.570 | 288 | 3.66 | 0.97 |
| Co | 1 | 1.798 | 22.696 | 44.800 | 80.762 | 307 | 3.89 | 1.03 |
| Co | 1 | 1.839 | 21.080 | 43.980 | 80.300 | 262 | 3.36 | 0.89 |
| Co | 1 | 1.837 | 21.101 | 44.029 | 80.328 | 264 | 3.39 | 0.89 |
| Cu | 1 | 1.817 | 15.593 | 42.264 | 79.426 | 194 | 2.09 | 0.56 |
| Cu | 1 | 1.829 | 14.999 | 41.983 | 79.259 | 176 | 1.92 | 0.51 |
| Cu | 1 | 1.814 | 15.198 | 42.128 | 79.345 | 185 | 2.01 | 0.54 |
| Cu | 1 | 1.844 | 14.909 | 41.834 | 79.172 | 166 | 1.83 | 0.48 |
| Cu | 1 | 1.832 | 15.138 | 41.987 | 79.263 | 176 | 1.92 | 0.51 |
| Cu | 1 | 1.838 | 14.845 | 41.841 | 79.176 | 167 | 1.84 | 0.49 |
| Cu | 1 | 1.824 | 15.640 | 42.178 | 79.371 | 188 | 2.04 | 0.54 |
| Cu | 1 | 1.868 | 14.959 | 41.778 | 79.132 | 162 | 1.80 | 0.47 |
| Cu | 1 | 1.805 | 15.549 | 42.280 | 79.433 | 194 | 2.10 | 0.56 |
| Cu | 1 | 1.822 | 15.069 | 41.980 | 79.256 | 175 | 1.92 | 0.51 |
| Cu | 1 | 1.827 | 15.322 | 42.140 | 79.352 | 186 | 2.01 | 0.54 |
| Cu | 1 | 1.832 | 14.816 | 41.895 | 79.209 | 170 | 1.87 | 0.50 |
| Sr | 1 | 2.447 | 12.135 | 40.337 | 78.347 | 110 | 0.68 | 0.17 |
| Sr | 1 | 2.451 | 12.027 | 40.302 | 78.328 | 108 | 0.67 | 0.17 |
| Sr | 1 | 2.459 | 12.010 | 40.318 | 78.337 | 109 | 0.67 | 0.17 |
| Sr | 1 | 2.497 | 12.005 | 40.238 | 78.294 | 103 | 0.64 | 0.16 |

### Limits

As a test, six supercells were drawn from the harmonic phonons' own distribution of displacements, with zero-point motion. This is the rms force that the harmonic constants miss in them, as a share of the whole, at the first of 100, 300 and 600 K where it passes 40%. The test's supercell is smaller than the phonons', and has harmonic constants of its own. A large share need not shift an element's mean frequency much.

| T (K) | All atoms of S108 | O | Co | Cu | Sr |
| --- | --- | --- | --- | --- | --- |
| 600 | 38% | 38% | 38% | 36% | 41% |

The motion is harmonic, so the peaks are symmetric. These values have no error bar of their own. The potential has no spins, so magnetic order, its heat capacity and its coupling to the lattice are left out. For Sr in S108 41% of the rms force isn't harmonic at 600 K, so that element's motion is rough from there. No separate long-range electric term is added to the phonons, so the splitting of longitudinal from transverse optical modes is missing at Γ and rough near it.

## Optical properties of SrCoCu3O4 in polymorph S108

It is one ordered structure, in space group P1.

#### Set-up

The cell has 36 atoms, and these vectors in Å, which fix the axes x, y and z and all fractional coordinates: a₁ = (6.2146, -0.0221, -0.0017); a₂ = (0.0650, 6.4120, -0.0712); a₃ = (0.0188, 0.0529, 12.8455). The ground state is that of r²SCAN+rVV10 in VASP, at 600 eV on a 3×3×2 mesh, with 336 valence electrons. A Hubbard U − J of 4 eV on the d shell of Co is added, as calculated in VASP for this composition, chosen within the range tried to match half of HSE06's gap, and the structure is kept as it was relaxed, without a U and with the relaxation's own spins. The spins are in the lowest collinear order that was found for a cell of 36 atoms, with all parallel.

```
       N       E                     dE             d eps       ncg     rms          rms(c)
DAV:   1     0.736254276555E+04    0.73625E+04   -0.16163E+05 12292   0.306E+03
DAV:   2     0.140110423596E+04   -0.59614E+04   -0.55403E+04 12520   0.104E+03
DAV:   3    -0.181283971601E+03   -0.15824E+04   -0.14710E+04 16594   0.638E+02
DAV:   4    -0.491016173228E+03   -0.30973E+03   -0.27673E+03 16692   0.327E+02
DAV:   5    -0.556150093993E+03   -0.65134E+02   -0.61588E+02 16800   0.212E+02
DAV:   6    -0.571684752133E+03   -0.15535E+02   -0.14932E+02 16800   0.764E+01    0.811E+01
DAV:   7    -0.384979051895E+03    0.18671E+03   -0.25888E+02 15216   0.338E+02    0.474E+01
DAV:   8    -0.387090560301E+03   -0.21115E+01   -0.82212E+01 16800   0.719E+01    0.332E+01
DAV:   9    -0.388349589792E+03   -0.12590E+01   -0.18456E+01 14968   0.105E+02    0.273E+01
DAV:  10    -0.389106788735E+03   -0.75720E+00   -0.15843E+01 16448   0.409E+01    0.150E+01
DAV:  11    -0.389112104216E+03   -0.53155E-02   -0.44103E+00 16096   0.630E+01    0.833E+00
DAV:  12    -0.389352704684E+03   -0.24060E+00   -0.18699E+00 16352   0.220E+01    0.500E+00
DAV:  13    -0.389504458893E+03   -0.15175E+00   -0.67652E-01 16768   0.104E+01    0.279E+00
DAV:  14    -0.389527602705E+03   -0.23144E-01   -0.24262E-01 16160   0.894E+00    0.175E+00
DAV:  15    -0.389542688928E+03   -0.15086E-01   -0.52290E-02 16800   0.205E+00    0.157E+00
DAV:  16    -0.389553655536E+03   -0.10967E-01   -0.17930E-02 16752   0.206E+00    0.118E+00
DAV:  17    -0.389565367698E+03   -0.11712E-01   -0.13976E-02 16416   0.221E+00    0.495E-01
DAV:  18    -0.389568798051E+03   -0.34304E-02   -0.65166E-03 16176   0.166E+00    0.359E-01
DAV:  19    -0.389569819004E+03   -0.10210E-02   -0.24575E-03 16616   0.707E-01    0.263E-01
DAV:  20    -0.389571462603E+03   -0.16436E-02   -0.14471E-03 15352   0.112E+00    0.180E-01
DAV:  21    -0.389572415591E+03   -0.95299E-03   -0.79290E-04 16040   0.515E-01    0.153E-01
DAV:  22    -0.389573968725E+03   -0.15531E-02   -0.72304E-04 14312   0.990E-01    0.113E-01
DAV:  23    -0.389574859194E+03   -0.89047E-03   -0.83598E-04 14536   0.787E-01    0.981E-02
DAV:  24    -0.389575287699E+03   -0.42851E-03   -0.38128E-04 12392   0.437E-01    0.971E-02
DAV:  25    -0.389575772740E+03   -0.48504E-03   -0.22121E-04 10736   0.576E-01    0.803E-02
DAV:  26    -0.389576216552E+03   -0.44381E-03   -0.55438E-04 13208   0.578E-01    0.616E-02
DAV:  27    -0.389576539645E+03   -0.32309E-03   -0.34202E-04 11104   0.463E-01    0.562E-02
DAV:  28    -0.389576747153E+03   -0.20751E-03   -0.11445E-04  8928   0.322E-01    0.499E-02
DAV:  29    -0.389577114788E+03   -0.36764E-03   -0.43264E-04 11152   0.667E-01    0.448E-02
DAV:  30    -0.389577459738E+03   -0.34495E-03   -0.77959E-04 13168   0.714E-01    0.402E-02
DAV:  31    -0.389577669816E+03   -0.21008E-03   -0.25666E-04 10920   0.469E-01    0.349E-02
DAV:  32    -0.389577805718E+03   -0.13590E-03   -0.18274E-04  9400   0.294E-01    0.311E-02
DAV:  33    -0.389577963453E+03   -0.15773E-03   -0.17191E-04  9192   0.483E-01    0.282E-02
DAV:  34    -0.389578100250E+03   -0.13680E-03   -0.39253E-04 10864   0.361E-01    0.259E-02
DAV:  35    -0.389578226554E+03   -0.12630E-03   -0.24398E-04  9872   0.477E-01    0.240E-02
DAV:  36    -0.389578353344E+03   -0.12679E-03   -0.44481E-04 10952   0.517E-01    0.223E-02
DAV:  37    -0.389578440917E+03   -0.87573E-04   -0.22129E-04  9440   0.300E-01    0.192E-02
DAV:  38    -0.389578505525E+03   -0.64608E-04   -0.15166E-04  9024   0.416E-01    0.168E-02
DAV:  39    -0.389578571642E+03   -0.66117E-04   -0.34158E-04 10440   0.299E-01    0.140E-02
DAV:  40    -0.389578610742E+03   -0.39100E-04   -0.16264E-04  8960   0.168E-01    0.120E-02
DAV:  41    -0.389578627735E+03   -0.16992E-04   -0.62823E-05  7272   0.855E-02    0.111E-02
DAV:  42    -0.389578637816E+03   -0.10082E-04   -0.45676E-05  7240   0.601E-02
   1 F= -.38957864E+03 E0= -.38957864E+03  d E =-.845923E-90  mag=    16.0001
```

Its density was then held while many empty bands were found on other meshes. ε₂ is the sum of the squared dipoles of all the vertical transitions at each energy, broadened by Gaussians of 0.1 eV, since tetrahedra need too much memory in so large a cell. This treats electrons and holes as independent, so it has no excitons, no local fields and no transitions that need a phonon. These are the optical run's main settings.

```
ENCUT = 600
NBANDS = 329
ISMEAR = 0
SIGMA = 0.1
ISPIN = 2
LDAU = True
LDAUL = -1 2 -1 -1
LDAUU = 0 4 0 0
METAGGA = R2SCAN
LUSE_VDW = True
BPARAM = 11.95
CPARAM = 0.0093
ICHARG = 11
LOPTICS = True
OMEGAMAX = 120
NEDOS = 12001
CSHIFT = 1e-06
```

#### Convergence

On the 3×2×1 mesh VASP's real part begins with the static tensor:

```
  frequency dependent      REAL DIELECTRIC FUNCTION (independent particle, no local field effects) density-density
     E(ev)        X           Y           Z
    0.000000    6.435790    6.804506    7.122938
```

On the 4×3×2 mesh VASP's real part begins with the static tensor:

```
  frequency dependent      REAL DIELECTRIC FUNCTION (independent particle, no local field effects) density-density
     E(ev)        X           Y           Z
    0.000000    6.391625    6.632433    6.858322
```

| Mesh | Distinct points | Bands | Complete to (eV) | Least direct gap (eV) | ε₁(0) along x | Along y | Along z | Mean |
| --- | --- | --- | --- | --- | --- | --- | --- | --- |
| 3×2×1 | 4 | 336 | 24.19 | 0.860 | 6.431 | 6.798 | 7.115 | 6.781 |
| 4×3×2 | 14 | 336 | 24.1 | 0.917 | 6.388 | 6.628 | 6.852 | 6.623 |

A run is complete up to its top band's lowest level, measured from the valence top. VASP rounds the number of bands up to suit its processors, so two meshes can have unlike numbers. The finer mesh is the one used from here on. As a check, the static limit was also summed directly from the dipoles at the mesh's points, as ε = 1 + (8π e²/V) Σ w r²/ΔE, where r² is the squared dipole as a mean over x, y and z, with e² = 14.400 eV Å, V = 511.91 Å³ and w each point's weight with its spins. That gives 6.623, against 6.627 from VASP. Up to 22 eV, where both runs are complete, this sum is 6.616 on the coarser mesh and 6.456 on the finer. The table shows how this sum and the oscillator strengths build up with the transitions' energy.

| Up to (eV) | ε₁(0) so far | Electrons' worth of strength |
| --- | --- | --- |
| 1 | 1.042 | 0.01 |
| 2 | 2.339 | 1.18 |
| 3 | 3.202 | 3.10 |
| 4 | 3.832 | 6.03 |
| 5 | 4.446 | 10.62 |
| 6 | 4.913 | 15.81 |
| 7 | 5.223 | 20.63 |
| 8 | 5.459 | 25.55 |
| 10 | 5.783 | 35.19 |
| 12 | 6.005 | 45.05 |
| 14 | 6.156 | 54.45 |
| 16 | 6.259 | 62.95 |
| 18 | 6.334 | 70.95 |
| 20 | 6.395 | 79.18 |
| 22 | 6.456 | 89.15 |
| 24 | 6.522 | 102.22 |
| 26 | 6.576 | 114.60 |
| 28 | 6.599 | 120.74 |
| 30 | 6.609 | 123.79 |
| all | 6.623 | 134.11 |

A complete set of bands would give about the cell's 336 electrons, so 202 are missing, all in transitions above 24.1 eV. One electron's strength at the energy ΔE adds (4π e² ħ²/mV)/ΔE² = 2.69 eV²/ΔE² to the static permittivity. So the permittivity here is too low, by at most 202 × 2.69/24.1² = 0.94, and by less as far as those transitions lie higher.

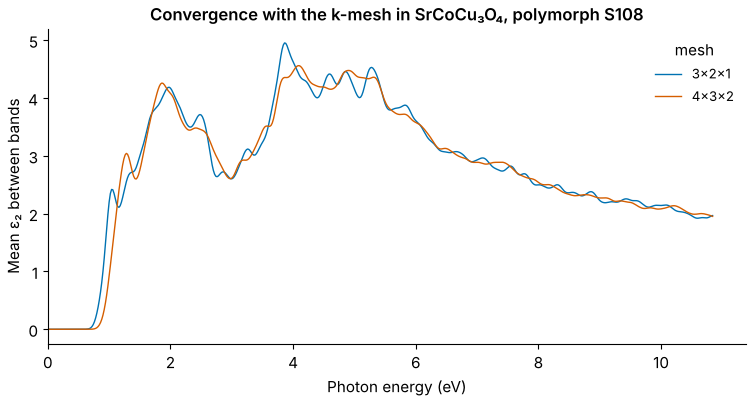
The mean ε₂ of transitions between bands on each k-mesh, as calculated, with no shift and no further smoothing.

#### The gap

The band edges were sought on the finer mesh and in a further run at the held density, at Γ and at the points where the band edges lay without a U. These are VASP's levels in eV round the gap, where the edges and the least direct gap lie.

```
 spin component 2
 k-point     2 :       0.0000    0.5000    0.0000
  band No.  band energies     occupation
    159       3.5188      1.00000
    160       3.6628      1.00000
    161       4.5224      0.00000
    162       4.5986      0.00000
```

So r²SCAN+rVV10+U has the valence top at (0, 0.5, 0), spin 2 and the conduction bottom at (0, 0.5, 0), spin 2, and its gap is 4.5224 − 3.6628 = 0.860 eV. The least direct gap is 0.860 eV, at (0, 0.5, 0), spin 2.

A semilocal functional tends to make gaps too narrow, so the levels were calculated again in the hybrid HSE06, with no U. A gap needs fewer k-points than a spectrum does. It was run at 500 eV on a 2×2×1 mesh, with the points where the band edges lay without a U added at no weight where the mesh lacks them. r²SCAN+U was run first with the same settings and no rVV10, to give the starting orbitals and a gap to compare with.

```
 spin component 1
 k-point     1 :       0.0000    0.0000    0.0000
  band No.  band energies     occupation
    175       3.3552      1.00000
    176       3.4666      1.00000
    177       5.3148      0.00000
    178       6.0595      0.00000
 k-point     2 :       0.5000    0.0000    0.0000
  band No.  band energies     occupation
    175       3.3013      1.00000
    176       3.4987      1.00000
    177       6.2199      0.00000
    178       6.3994      0.00000
 k-point     3 :       0.0000    0.5000    0.0000
  band No.  band energies     occupation
    175       3.4963      1.00000
    176       3.5903      1.00000
    177       5.9580      0.00000
    178       6.1242      0.00000
 k-point     4 :       0.5000    0.5000    0.0000
  band No.  band energies     occupation
    175       3.4626      1.00000
    176       3.4836      1.00000
    177       6.4327      0.00000
    178       6.6115      0.00000
 spin component 2
 k-point     1 :       0.0000    0.0000    0.0000
  band No.  band energies     occupation
    159       3.3035      1.00000
    160       3.5395      1.00000
    161       4.5431      0.00000
    162       4.6401      0.00000
 k-point     2 :       0.5000    0.0000    0.0000
  band No.  band energies     occupation
    159       3.2709      1.00000
    160       3.3899      1.00000
    161       4.5709      0.00000
    162       4.6414      0.00000
 k-point     3 :       0.0000    0.5000    0.0000
  band No.  band energies     occupation
    159       3.5506      1.00000
    160       3.6968      1.00000
    161       4.5364      0.00000
    162       4.6230      0.00000
 k-point     4 :       0.5000    0.5000    0.0000
  band No.  band energies     occupation
    159       3.5217      1.00000
    160       3.5631      1.00000
    161       4.5410      0.00000
    162       4.6311      0.00000
```

Its gap is 4.5364 − 3.6968 = 0.840 eV, and its least direct gap among these few points 0.840 eV. The hybrid then took these settings and cycles.

```
ENCUT = 500
NBANDS = 188
ISPIN = 2
GGA = PE
LHFCALC = True
HFSCREEN = 0.20787
PRECFOCK = Fast
```

```
       N       E                     dE             d eps       ncg     rms          rms(c)
DAV:   1    -0.264498571706E+03   -0.26450E+03   -0.49106E+00  5712   0.534E+01    0.504E+00
DAV:   2    -0.264555771173E+03   -0.57199E-01   -0.40106E+00  5624   0.313E+01    0.675E+00
DAV:   3    -0.264627695856E+03   -0.71925E-01   -0.56701E-01  5884   0.755E+00    0.802E+00
DAV:   4    -0.264629324832E+03   -0.16290E-02   -0.21083E-01  5240   0.798E+00    0.681E+00
DAV:   5    -0.264630429212E+03   -0.11044E-02   -0.76853E-02  4644   0.336E+00    0.665E+00
DAV:   6    -0.264629650983E+03    0.77823E-03   -0.20490E-02  4444   0.171E+00    0.556E+00
DAV:   7    -0.264627368177E+03    0.22828E-02   -0.21481E-03  2252   0.133E+00    0.424E+00
DAV:   8    -0.264626332246E+03    0.10359E-02   -0.25616E-03  2292   0.704E-01    0.331E+00
DAV:   9    -0.264625837303E+03    0.49494E-03   -0.23470E-03  2244   0.572E-01    0.260E+00
DAV:  10    -0.264625689371E+03    0.14793E-03   -0.21913E-03  2092   0.649E-01
   1 F= -.26462569E+03 E0= -.26462569E+03  d E =-.561628E-11  mag=    16.0000
```

These are its levels at every point that was run.

```
 spin component 1
 k-point     1 :       0.0000    0.0000    0.0000
  band No.  band energies     occupation
    175       2.5383      1.00000
    176       2.6911      1.00000
    177       5.6824      0.00000
    178       6.4504      0.00000
 k-point     2 :       0.5000    0.0000    0.0000
  band No.  band energies     occupation
    175       2.5030      1.00000
    176       2.7574      1.00000
    177       6.6467      0.00000
    178       6.8231      0.00000
 k-point     3 :       0.0000    0.5000    0.0000
  band No.  band energies     occupation
    175       2.7335      1.00000
    176       2.8510      1.00000
    177       6.2539      0.00000
    178       6.4897      0.00000
 k-point     4 :       0.5000    0.5000    0.0000
  band No.  band energies     occupation
    175       2.7162      1.00000
    176       2.7397      1.00000
    177       6.8495      0.00000
    178       7.0150      0.00000
 spin component 2
 k-point     1 :       0.0000    0.0000    0.0000
  band No.  band energies     occupation
    159       2.5939      1.00000
    160       2.8673      1.00000
    161       4.6937      0.00000
    162       4.7225      0.00000
 k-point     2 :       0.5000    0.0000    0.0000
  band No.  band energies     occupation
    159       2.5467      1.00000
    160       2.6929      1.00000
    161       4.6207      0.00000
    162       4.7444      0.00000
 k-point     3 :       0.0000    0.5000    0.0000
  band No.  band energies     occupation
    159       2.8774      1.00000
    160       3.0697      1.00000
    161       4.5661      0.00000
    162       4.7129      0.00000
 k-point     4 :       0.5000    0.5000    0.0000
  band No.  band energies     occupation
    159       2.8788      1.00000
    160       2.9187      1.00000
    161       4.6010      0.00000
    162       4.6246      0.00000
```

The valence top lies at (0, 0.5, 0) in spin 2 and the conduction bottom at (0, 0.5, 0) in spin 2, so the gap is 4.5661 − 3.0697 = 1.496 eV. Among these points the least direct gap is 1.496 eV, at (0, 0.5, 0). At the same settings the hybrid thus changes the gap by +0.657 eV. Those settings, with no rVV10, a lower cutoff and fewer points, take the gap from r²SCAN+rVV10+U's 0.860 to 0.840 eV, which no error bar here covers. Against the gap of the spectrum's own bands, HSE06's lies 1.4964 − 0.8596 = 0.6368 eV higher. Moving all their empty levels up by that puts their least direct gap at 0.860 + 0.637 = 1.50 eV.

HSE06's gap in this composition was used in choosing U, so the two gaps aren't independent.

These are the gaps within each spin, from the levels of those two runs.

| Spin | r²SCAN+U (eV) | HSE06 (eV) | Change |
| --- | --- | --- | --- |
| 1 | 1.725 | 2.832 | +1.107 |
| 2 | 0.840 | 1.496 | +0.656 |

So one shift doesn't suit every transition. The table of error bars also has the values with all of them moved by 1.107 eV, which shows what that could do to the permittivity and index, and doesn't apply to the edge.

For an error bar both were run again on a 2×1×1 mesh. First r²SCAN+U, then HSE06:

```
 spin component 2
 k-point     3 :       0.0000    0.5000    0.0000
  band No.  band energies     occupation
    159       3.5266      1.00000
    160       3.6753      1.00000
    161       4.5189      0.00000
    162       4.5758      0.00000
```

```
 spin component 2
 k-point     3 :       0.0000    0.5000    0.0000
  band No.  band energies     occupation
    159       2.9610      1.00000
    160       3.1427      0.99883
    161       4.5670      0.00000
    162       4.7335      0.00000
```

Here the gaps are 4.5189 − 3.6753 = 0.844 eV and 4.5670 − 3.1427 = 1.424 eV, so the hybrid's change is +0.581 eV. HSE06's gaps on the two meshes differ by |1.4964 − 1.4243| = 0.0721 eV.

r²SCAN+U was also run with spinors and spin–orbit coupling, self-consistently on a 2×2×1 mesh with the points where the band edges lay without a U added, and with the spins along z. Without the coupling it gave edges that are already printed above. These are the edges with it, where each level holds one electron.

```
 k-point     3 :       0.0000    0.5000    0.0000
  band No.  band energies     occupation
    333       3.5033      1.00000
    334       3.5605      1.00000
    335       3.5975      1.00000
    336       3.7042      1.00000
    337       4.5334      0.00000
    338       4.6163      0.00000
    339       4.6528      0.00000
    340       4.7468      0.00000
```

The gap goes from 4.5364 − 3.6968 = 0.840 eV to 4.5334 − 3.7042 = 0.829 eV, a change of -0.010 eV. Added to HSE06's gap, that gives 1.49 eV. The spectrum below leaves the coupling out.

#### Which transitions are allowed

A transition's oscillator strength along an axis is f = ΔE |r|² / (ħ²/2m), with r the dipole between its two states, read from VASP's file WAVEDER. It is added up over degenerate levels, for one spin. ħ²/2m is 3.810 eV Å². Here and below, physical constants are CODATA's. V1 is the highest filled band and C1 the lowest empty one. Here a transition counts as allowed if f reaches 0.05 along some axis, as forbidden if it stays under 0.001, and as weak in between. These are the lowest at the points of the further run, among those from at most the 11 highest filled bands to at most the 7 lowest empty ones, with r²SCAN+rVV10+U's own energies.

At (0, 0.333, 0):

| ΔE (eV) | Spin | From | To | r² along x, y, z (Å²) | f along x | f along y | f along z | Kind |
| --- | --- | --- | --- | --- | --- | --- | --- | --- |
| 0.917 | 2 | V1 (Cu d 68%, O p 17% and Cu s 10%) | C1 (Co d 68%, O p 14% and Cu d 11%) | 0.2340, 0.0553, 0.2285 | 0.0563 | 0.0133 | 0.0550 | allowed |
| 0.993 | 2 | V1 (Cu d 68%, O p 17% and Cu s 10%) | C2 (Co d 66%, O p 15% and Cu d 10%) | 0.0929, 0.0331, 0.0721 | 0.0242 | 0.0086 | 0.0188 | weak |
| 1.054 | 2 | V1 (Cu d 68%, O p 17% and Cu s 10%) | C3 (Co d 73% and O p 13%) | 0.0912, 0.0137, 0.2577 | 0.0252 | 0.0038 | 0.0713 | allowed |
| 1.079 | 2 | V2 (Cu d 70% and O p 15%) | C1 (Co d 68%, O p 14% and Cu d 11%) | 0.0432, 0.0871, 0.0719 | 0.0122 | 0.0246 | 0.0204 | weak |
| 1.086 | 2 | V1 (Cu d 68%, O p 17% and Cu s 10%) | C4 (Co d 65% and O p 19%) | 0.2006, 0.0119, 0.0082 | 0.0572 | 0.0034 | 0.0024 | allowed |
| 1.151 | 2 | V1 (Cu d 68%, O p 17% and Cu s 10%) | C5 (Co d 69% and O p 14%) | 0.0486, 0.1053, 0.2438 | 0.0147 | 0.0318 | 0.0737 | allowed |
| 1.155 | 2 | V2 (Cu d 70% and O p 15%) | C2 (Co d 66%, O p 15% and Cu d 10%) | 0.0246, 0.1234, 0.0116 | 0.0075 | 0.0374 | 0.0035 | weak |
| 1.202 | 2 | V3 (Cu d 69% and O p 13%) | C1 (Co d 68%, O p 14% and Cu d 11%) | 0.0209, 0.1380, 0.3021 | 0.0066 | 0.0435 | 0.0953 | allowed |
| 1.216 | 2 | V2 (Cu d 70% and O p 15%) | C3 (Co d 73% and O p 13%) | 0.0848, 0.0215, 0.0533 | 0.0271 | 0.0069 | 0.0170 | weak |
| 1.248 | 2 | V2 (Cu d 70% and O p 15%) | C4 (Co d 65% and O p 19%) | 0.0050, 0.1917, 0.0624 | 0.0016 | 0.0628 | 0.0204 | allowed |
| 1.279 | 2 | V3 (Cu d 69% and O p 13%) | C2 (Co d 66%, O p 15% and Cu d 10%) | 0.2345, 0.1118, 0.0112 | 0.0787 | 0.0375 | 0.0037 | allowed |
| 1.313 | 2 | V2 (Cu d 70% and O p 15%) | C5 (Co d 69% and O p 14%) | 0.0503, 0.0057, 0.2018 | 0.0173 | 0.0020 | 0.0695 | allowed |

At (0, 0.5, 0):

| ΔE (eV) | Spin | From | To | r² along x, y, z (Å²) | f along x | f along y | f along z | Kind |
| --- | --- | --- | --- | --- | --- | --- | --- | --- |
| 0.860 | 2 | V1 (Cu d 68%, O p 18% and Cu s 10%) | C1 (Co d 69%, O p 13% and Cu d 11%) | 0.2558, 0.2554, 0.3835 | 0.0577 | 0.0576 | 0.0865 | allowed |
| 0.936 | 2 | V1 (Cu d 68%, O p 18% and Cu s 10%) | C2 (Co d 67%, O p 14% and Cu d 11%) | 0.1164, 0.0997, 0.0802 | 0.0286 | 0.0245 | 0.0197 | weak |
| 1.001 | 2 | V1 (Cu d 68%, O p 18% and Cu s 10%) | C3 (Co d 72% and O p 14%) | 0.0135, 0.0018, 0.2567 | 0.0036 | 0.0005 | 0.0675 | allowed |
| 1.004 | 2 | V2 (Cu d 69% and O p 16%) | C1 (Co d 69%, O p 13% and Cu d 11%) | 0.0537, 0.0753, 0.0373 | 0.0142 | 0.0198 | 0.0098 | weak |
| 1.046 | 2 | V1 (Cu d 68%, O p 18% and Cu s 10%) | C4 (Co d 68% and O p 17%) | 0.2123, 0.0659, 0.0956 | 0.0583 | 0.0181 | 0.0262 | allowed |
| 1.080 | 2 | V2 (Cu d 69% and O p 16%) | C2 (Co d 67%, O p 14% and Cu d 11%) | 0.0857, 0.3209, 0.0011 | 0.0243 | 0.0910 | 0.0003 | allowed |
| 1.087 | 2 | V1 (Cu d 68%, O p 18% and Cu s 10%) | C5 (Co d 69% and O p 15%) | 0.0561, 0.1421, 0.1447 | 0.0160 | 0.0406 | 0.0413 | weak |
| 1.145 | 2 | V2 (Cu d 69% and O p 16%) | C3 (Co d 72% and O p 14%) | 0.0219, 0.0062, 0.0345 | 0.0066 | 0.0019 | 0.0104 | weak |
| 1.160 | 2 | V3 (Cu d 68% and O p 13%) | C1 (Co d 69%, O p 13% and Cu d 11%) | 0.0012, 0.0435, 0.4617 | 0.0004 | 0.0132 | 0.1406 | allowed |
| 1.190 | 2 | V2 (Cu d 69% and O p 16%) | C4 (Co d 68% and O p 17%) | 0.0028, 0.1611, 0.0032 | 0.0009 | 0.0503 | 0.0010 | allowed |
| 1.231 | 2 | V2 (Cu d 69% and O p 16%) | C5 (Co d 69% and O p 15%) | 0.0348, 0.0001, 0.2651 | 0.0112 | 0.0000 | 0.0857 | allowed |
| 1.236 | 2 | V3 (Cu d 68% and O p 13%) | C2 (Co d 67%, O p 14% and Cu d 11%) | 0.4618, 0.1200, 0.0039 | 0.1499 | 0.0389 | 0.0013 | allowed |

At Γ:

| ΔE (eV) | Spin | From | To | r² along x, y, z (Å²) | f along x | f along y | f along z | Kind |
| --- | --- | --- | --- | --- | --- | --- | --- | --- |
| 1.023 | 2 | V1 (Cu d 69% and O p 16%) | C1 (Co d 69% and O p 13%) | 0.0890, 0.1945, 0.0000 | 0.0239 | 0.0522 | 0.0000 | allowed |
| 1.102 | 2 | V1 (Cu d 69% and O p 16%) | C2 (Co d 64%, O p 17% and Cu d 12%) | 0.0214, 0.0496, 0.0146 | 0.0062 | 0.0143 | 0.0042 | weak |
| 1.175 | 2 | V1 (Cu d 69% and O p 16%) | C3 (Co d 75% and O p 13%) | 0.1269, 0.0000, 0.1759 | 0.0391 | 0.0000 | 0.0542 | allowed |
| 1.260 | 2 | V2 (Cu d 75% and O p 10%) | C1 (Co d 69% and O p 13%) | 0.0574, 0.0030, 0.0046 | 0.0190 | 0.0010 | 0.0015 | weak |
| 1.262 | 2 | V1 (Cu d 69% and O p 16%) | C4 (Co d 67% and O p 18%) | 0.0077, 0.0006, 0.0152 | 0.0026 | 0.0002 | 0.0050 | weak |
| 1.308 | 2 | V3 (Cu d 71% and O p 13%) | C1 (Co d 69% and O p 13%) | 0.2700, 0.1689, 0.0408 | 0.0927 | 0.0580 | 0.0140 | allowed |
| 1.339 | 2 | V2 (Cu d 75% and O p 10%) | C2 (Co d 64%, O p 17% and Cu d 12%) | 0.0832, 0.0646, 0.0204 | 0.0293 | 0.0227 | 0.0072 | weak |
| 1.355 | 2 | V1 (Cu d 69% and O p 16%) | C5 (Co d 69% and O p 16%) | 0.0255, 0.0031, 0.4151 | 0.0091 | 0.0011 | 0.1476 | allowed |
| 1.387 | 2 | V3 (Cu d 71% and O p 13%) | C2 (Co d 64%, O p 17% and Cu d 12%) | 0.1145, 0.1550, 0.1300 | 0.0417 | 0.0564 | 0.0473 | allowed |
| 1.397 | 2 | V4 (Cu d 71% and O p 14%) | C1 (Co d 69% and O p 13%) | 0.0262, 0.1020, 0.0245 | 0.0096 | 0.0374 | 0.0090 | weak |
| 1.412 | 2 | V2 (Cu d 75% and O p 10%) | C3 (Co d 75% and O p 13%) | 0.2359, 0.0024, 0.0016 | 0.0875 | 0.0009 | 0.0006 | allowed |
| 1.460 | 2 | V3 (Cu d 71% and O p 13%) | C3 (Co d 75% and O p 13%) | 0.1906, 0.0009, 0.0049 | 0.0730 | 0.0003 | 0.0019 | allowed |

The lowest transition, at (0, 0.5, 0), goes from Cu d 68%, O p 18% and Cu s 10% to Co d 69%, O p 13% and Cu d 11%. It is allowed, with f = 0.087 along z.

#### The spectrum

These are rows of VASP's imaginary part, every 0.1 eV and then every 0.5, on the 4×3×2 mesh, from just under the gap, before any shift.

```
  frequency dependent IMAGINARY DIELECTRIC FUNCTION (independent particle, no local field effects) density-density
     E(ev)      X         Y         Z
    0.600000    0.000005    0.000001    0.000005
    0.700000    0.001143    0.000291    0.001220
    0.800000    0.034675    0.011132    0.047030
    0.900000    0.212685    0.119354    0.449586
    1.000000    0.646800    0.575196    1.497992
    1.100000    1.310670    1.698694    2.602308
    1.200000    1.822125    3.005865    3.288688
    1.300000    2.085834    3.273819    3.701898
    1.400000    2.039132    2.693370    3.216667
    1.500000    2.364670    2.551550    3.352779
    1.600000    2.848319    3.150271    3.763975
    1.700000    3.272560    3.856076    4.067681
    1.800000    3.731781    4.353552    4.334448
    1.900000    4.178653    4.444092    4.109065
    2.000000    3.884115    4.179095    4.209604
    2.100000    3.450232    4.002402    4.080257
    2.200000    3.371447    3.795025    3.564107
    2.300000    3.524738    3.653862    3.150801
    2.400000    3.594523    3.764437    3.052715
    2.500000    3.325610    3.600669    3.400130
    2.600000    2.896732    3.527715    3.685530
    2.700000    2.570238    3.423566    3.368096
    2.800000    2.354276    3.259736    2.996783
    2.900000    2.168258    2.942632    2.899750
    3.000000    2.225805    2.820439    2.800898
    3.100000    2.503079    3.082265    2.897989
    3.200000    2.816397    3.003337    2.975934
    3.300000    3.065884    2.896842    2.957278
    3.400000    3.409546    3.067968    3.063577
    3.500000    3.863540    3.090211    3.326767
    3.600000    3.710123    3.213422    3.611715
    3.700000    3.882372    3.679316    3.660264
    3.800000    4.783619    3.880136    4.176302
    3.900000    5.058807    3.840725    4.176429
    4.000000    5.046662    4.102370    4.217200
    4.100000    5.472727    3.995513    4.229899
    4.200000    5.444197    3.813515    4.029697
    4.300000    4.677091    3.881437    4.204347
    4.400000    4.485869    3.970226    4.157028
    4.500000    4.395851    4.074097    4.100063
    4.600000    4.109100    4.087445    4.236405
    4.700000    3.921022    4.219925    4.496126
    4.800000    3.880144    4.542545    4.741832
    4.900000    3.913841    4.738205    4.737567
    5.000000    4.068526    4.550560    4.601227
    5.100000    4.203582    4.496794    4.383673
    5.200000    4.429639    4.361214    4.236080
    5.300000    4.386413    4.346928    4.327276
    5.400000    4.228335    4.271332    4.240411
    5.500000    4.000498    3.958545    3.882573
    5.600000    3.857871    3.830696    3.687238
    5.700000    3.878735    3.665118    3.594977
    5.800000    3.910734    3.606723    3.620538
    5.900000    3.850845    3.565687    3.595506
    6.000000    3.724477    3.466300    3.556407
    6.100000    3.676427    3.411443    3.434150
    6.200000    3.565668    3.355953    3.220438
    6.300000    3.283948    3.240344    3.136040
    6.400000    3.150373    3.187502    3.014994
    6.500000    3.270352    3.128768    2.973133
    6.600000    3.239736    3.040507    2.897099
    6.700000    3.138959    3.020415    2.811093
    6.800000    3.106179    2.916398    2.846379
    6.900000    2.996944    2.841198    2.849792
    7.000000    2.947237    2.866861    2.863181
    7.100000    2.836394    2.912730    2.855327
    7.200000    2.826016    2.935783    2.837190
    7.300000    2.838672    2.947905    2.866670
    7.400000    2.818931    2.969332    2.882176
    7.500000    2.709484    3.014646    2.824632
    7.600000    2.595045    2.882787    2.784831
    7.700000    2.508019    2.790301    2.723118
    7.800000    2.494304    2.774757    2.615128
    7.900000    2.522687    2.720571    2.556726
    8.000000    2.517649    2.610857    2.507709
    8.100000    2.464827    2.569087    2.470776
    8.200000    2.426591    2.613298    2.426395
    8.300000    2.384656    2.522435    2.392812
    8.400000    2.327847    2.428453    2.360190
    8.500000    2.271153    2.343376    2.386296
    8.600000    2.249224    2.283241    2.397797
    8.700000    2.290577    2.277758    2.400247
    8.800000    2.334672    2.263203    2.389188
    8.900000    2.305535    2.274329    2.313110
    9.000000    2.287239    2.266552    2.257876
    9.100000    2.338295    2.228620    2.239933
    9.200000    2.273998    2.210219    2.218049
    9.300000    2.261711    2.202457    2.190786
    9.400000    2.252340    2.201883    2.171967
    9.500000    2.254223    2.164031    2.161432
    9.600000    2.194439    2.119217    2.121194
    9.700000    2.144144    2.036522    2.105284
    9.800000    2.187638    2.037410    2.082956
    9.900000    2.242680    1.954812    2.055685
   10.000000    2.229356    1.950129    2.064332
   10.100000    2.227870    2.034500    2.074223
   10.200000    2.242953    2.107545    2.055027
   10.300000    2.209256    2.089705    2.012442
   10.400000    2.175357    1.991212    1.958284
   10.500000    2.138942    1.937484    1.919474
   10.600000    2.115670    1.976419    1.902943
   10.700000    2.046597    1.988693    1.942300
   10.800000    2.001052    1.991185    1.911310
   11.000000    2.000941    1.876759    1.843426
   11.500000    1.792497    1.738158    1.776253
   12.000000    1.739515    1.638848    1.699833
   12.500000    1.622436    1.645076    1.647585
   13.000000    1.482961    1.531980    1.551166
   13.500000    1.392493    1.502524    1.440944
   14.000000    1.345359    1.360488    1.305235
   14.500000    1.319308    1.253540    1.253450
   15.000000    1.259255    1.221966    1.180249
   15.500000    1.172887    1.139604    1.122270
   16.000000    1.083742    1.041454    1.067120
   16.500000    1.030130    1.004869    1.024866
   17.000000    0.995411    1.007563    0.992874
   17.500000    0.957172    0.967059    0.970248
   18.000000    0.933087    0.962222    0.999851
   18.500000    0.887034    0.950384    0.930294
   19.000000    0.881330    0.924173    0.932059
   19.500000    0.906853    0.886483    0.896072
   20.000000    0.908496    0.946762    0.905557
   20.500000    0.941088    0.971025    0.973863
   21.000000    1.116924    1.038259    1.004939
   21.500000    1.113815    0.987404    0.964873
   22.000000    1.077397    0.923541    1.012131
   22.500000    1.021403    1.116397    1.137806
   23.000000    1.134438    1.253654    1.367126
   23.500000    1.223306    1.318994    1.299659
   24.000000    1.316147    1.313402    1.364863
```

Every transition under 30 eV was moved up by the 0.637 eV that brings the gap to HSE06's, with its dipole kept, and ε₁ was found again. That takes the mean static permittivity from 6.62 to 5.71, with principal values from 5.39 to 6.19.

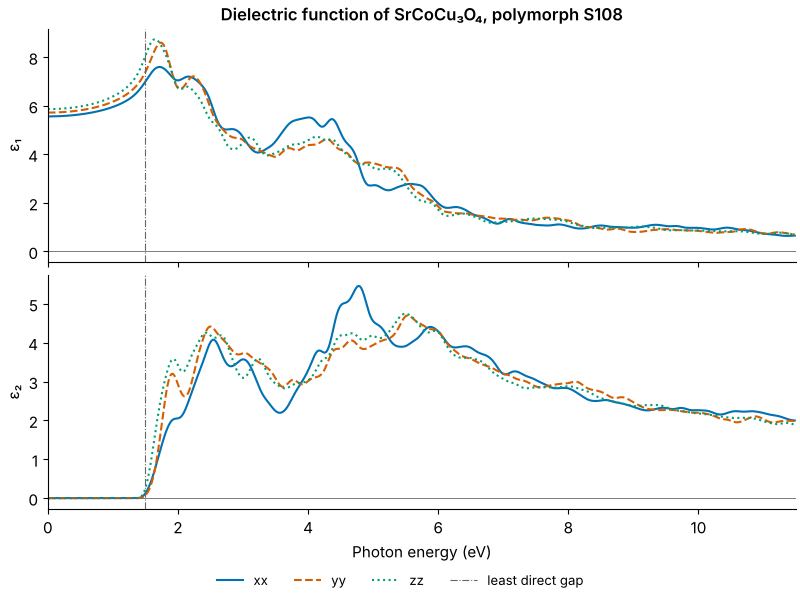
The real (top) and imaginary (bottom) diagonal parts of the dielectric tensor from independent transitions in r²SCAN+rVV10+U, moved up by 0.64 eV to HSE06's gap, smoothed by 0.05 eV.

The table gives the tensor that results, in the axes above, each value as a mean over 0.02 eV. The complex index is n + ik = √ε, the absorption coefficient is α = 4πk/λ, and the reflectance face on is |(√ε − 1)/(√ε + 1)|². In the table n, k and α are those of the mean of the tensor's diagonal, and R is the mean over its three principal polarisations.

| Energy (eV) | ε₁ xx | ε₁ yy | ε₁ zz | ε₁ xy | ε₁ xz | ε₁ yz | ε₂ xx | ε₂ yy | ε₂ zz | ε₂ xy | ε₂ xz | ε₂ yz | n | k | α (1/µm) | R (%) |
| --- | --- | --- | --- | --- | --- | --- | --- | --- | --- | --- | --- | --- | --- | --- | --- | --- |
| 0.0 | 5.56 | 5.72 | 5.86 | -0.01 | -0.01 | 0.39 | 0.00 | 0.00 | 0.00 | 0.00 | 0.00 | 0.00 | 2.391 | 0.000 | 0.00 | 16.8 |
| 0.5 | 5.65 | 5.82 | 5.97 | -0.01 | -0.01 | 0.42 | 0.00 | 0.00 | 0.00 | 0.00 | 0.00 | 0.00 | 2.411 | 0.000 | 0.00 | 17.1 |
| 0.6 | 5.69 | 5.86 | 6.02 | -0.02 | -0.01 | 0.43 | 0.00 | 0.00 | 0.00 | 0.00 | 0.00 | 0.00 | 2.420 | 0.000 | 0.00 | 17.2 |
| 0.7 | 5.73 | 5.92 | 6.09 | -0.02 | -0.01 | 0.44 | 0.00 | 0.00 | 0.00 | 0.00 | 0.00 | 0.00 | 2.431 | 0.000 | 0.00 | 17.4 |
| 0.8 | 5.79 | 5.98 | 6.16 | -0.02 | -0.01 | 0.46 | 0.00 | 0.00 | 0.00 | 0.00 | 0.00 | 0.00 | 2.445 | 0.000 | 0.00 | 17.6 |
| 0.9 | 5.86 | 6.07 | 6.26 | -0.03 | -0.01 | 0.49 | 0.00 | 0.00 | 0.00 | 0.00 | 0.00 | 0.00 | 2.462 | 0.000 | 0.00 | 17.8 |
| 1.0 | 5.95 | 6.17 | 6.38 | -0.03 | -0.02 | 0.52 | 0.00 | 0.00 | 0.00 | 0.00 | 0.00 | 0.00 | 2.483 | 0.000 | 0.00 | 18.1 |
| 1.1 | 6.06 | 6.29 | 6.53 | -0.04 | -0.02 | 0.55 | 0.00 | 0.00 | 0.00 | 0.00 | 0.00 | 0.00 | 2.508 | 0.000 | 0.00 | 18.4 |
| 1.2 | 6.19 | 6.45 | 6.72 | -0.05 | -0.03 | 0.61 | 0.00 | 0.00 | 0.00 | 0.00 | 0.00 | 0.00 | 2.540 | 0.000 | 0.00 | 18.9 |
| 1.3 | 6.37 | 6.65 | 6.98 | -0.08 | -0.04 | 0.68 | 0.00 | 0.00 | 0.00 | 0.00 | 0.00 | 0.00 | 2.582 | 0.000 | 0.00 | 19.4 |
| 1.4 | 6.62 | 6.93 | 7.38 | -0.12 | -0.07 | 0.79 | 0.00 | 0.00 | 0.00 | 0.00 | 0.00 | 0.00 | 2.641 | 0.000 | 0.00 | 20.2 |
| 1.5 | 6.99 | 7.36 | 8.05 | -0.19 | -0.10 | 0.98 | 0.12 | 0.05 | 0.20 | -0.05 | -0.11 | 0.06 | 2.733 | 0.023 | 0.35 | 21.4 |
| 1.6 | 7.42 | 8.01 | 8.76 | -0.22 | 0.05 | 1.24 | 0.46 | 0.35 | 1.05 | -0.18 | -0.20 | 0.26 | 2.842 | 0.109 | 1.77 | 22.9 |
| 1.7 | 7.64 | 8.64 | 8.71 | -0.16 | 0.16 | 1.40 | 1.07 | 1.21 | 2.26 | -0.36 | -0.03 | 0.75 | 2.898 | 0.260 | 4.49 | 23.9 |
| 1.8 | 7.53 | 8.54 | 8.19 | 0.16 | 0.06 | 1.14 | 1.65 | 2.58 | 3.06 | -0.45 | 0.02 | 1.32 | 2.875 | 0.423 | 7.71 | 24.2 |
| 1.9 | 7.21 | 7.41 | 7.46 | 0.25 | 0.08 | 0.55 | 2.04 | 3.36 | 3.66 | -0.07 | 0.00 | 1.62 | 2.767 | 0.545 | 10.50 | 23.7 |
| 2.0 | 6.99 | 6.60 | 6.60 | -0.05 | 0.16 | 0.01 | 2.03 | 2.91 | 3.43 | -0.15 | 0.08 | 1.39 | 2.648 | 0.527 | 10.68 | 22.3 |
| 2.1 | 7.19 | 6.79 | 6.80 | 0.06 | 0.04 | -0.11 | 2.19 | 2.54 | 3.17 | -0.34 | 0.36 | 1.14 | 2.677 | 0.492 | 10.46 | 22.5 |
| 2.2 | 7.21 | 7.25 | 6.74 | 0.26 | -0.38 | -0.23 | 2.67 | 2.84 | 3.67 | -0.45 | 0.29 | 1.08 | 2.717 | 0.563 | 12.56 | 23.4 |
| 2.3 | 7.02 | 7.15 | 6.43 | 0.55 | -0.52 | -0.46 | 3.14 | 3.64 | 3.95 | -0.31 | -0.08 | 0.87 | 2.703 | 0.662 | 15.43 | 23.8 |
| 2.4 | 6.76 | 6.67 | 5.95 | 0.69 | -0.36 | -0.41 | 3.56 | 4.18 | 4.30 | -0.05 | -0.43 | 0.61 | 2.652 | 0.757 | 18.41 | 23.9 |
| 2.5 | 6.22 | 5.87 | 5.36 | 0.62 | -0.04 | -0.34 | 4.09 | 4.50 | 4.18 | 0.38 | -0.54 | 0.50 | 2.552 | 0.834 | 21.14 | 23.4 |
| 2.6 | 5.35 | 5.29 | 5.22 | 0.22 | 0.22 | -0.22 | 4.04 | 4.22 | 4.11 | 0.47 | -0.43 | 0.46 | 2.449 | 0.842 | 22.20 | 22.4 |
| 2.7 | 5.00 | 4.99 | 4.66 | 0.06 | 0.32 | -0.24 | 3.57 | 4.08 | 4.24 | 0.33 | -0.22 | 0.57 | 2.364 | 0.839 | 22.95 | 21.4 |
| 2.8 | 5.05 | 4.73 | 4.20 | 0.05 | 0.25 | -0.42 | 3.36 | 3.87 | 3.74 | 0.26 | -0.09 | 0.50 | 2.301 | 0.795 | 22.55 | 20.3 |
| 2.9 | 5.03 | 4.67 | 4.21 | 0.01 | 0.24 | -0.38 | 3.46 | 3.67 | 3.29 | 0.25 | -0.08 | 0.32 | 2.283 | 0.760 | 22.34 | 19.7 |
| 3.0 | 4.74 | 4.63 | 4.49 | -0.02 | 0.23 | -0.35 | 3.62 | 3.75 | 3.03 | 0.21 | -0.08 | 0.23 | 2.279 | 0.760 | 23.11 | 19.6 |
| 3.1 | 4.29 | 4.32 | 4.76 | -0.07 | 0.36 | -0.15 | 3.46 | 3.69 | 3.26 | 0.22 | -0.05 | 0.15 | 2.248 | 0.772 | 24.24 | 19.4 |
| 3.2 | 4.04 | 4.22 | 4.53 | -0.13 | 0.40 | -0.08 | 3.06 | 3.54 | 3.63 | 0.12 | 0.18 | 0.41 | 2.205 | 0.773 | 25.08 | 18.9 |
| 3.3 | 4.13 | 4.10 | 4.01 | -0.10 | 0.22 | -0.36 | 2.64 | 3.44 | 3.52 | 0.09 | 0.34 | 0.46 | 2.152 | 0.744 | 24.88 | 18.0 |
| 3.4 | 4.28 | 3.99 | 3.94 | -0.16 | 0.02 | -0.47 | 2.45 | 3.33 | 3.10 | 0.05 | 0.33 | 0.20 | 2.134 | 0.694 | 23.90 | 17.3 |
| 3.5 | 4.52 | 3.86 | 4.07 | -0.14 | -0.09 | -0.30 | 2.21 | 3.09 | 2.94 | -0.09 | 0.24 | 0.05 | 2.135 | 0.644 | 22.83 | 16.8 |
| 3.6 | 4.90 | 4.08 | 4.16 | 0.00 | -0.13 | -0.22 | 2.19 | 2.81 | 2.83 | -0.15 | 0.17 | 0.11 | 2.177 | 0.599 | 21.85 | 16.8 |
| 3.7 | 5.27 | 4.32 | 4.37 | 0.08 | -0.15 | -0.25 | 2.37 | 2.98 | 2.83 | -0.08 | 0.09 | 0.06 | 2.241 | 0.609 | 22.84 | 17.7 |
| 3.8 | 5.41 | 4.14 | 4.41 | 0.09 | -0.12 | -0.15 | 2.73 | 3.07 | 2.96 | -0.06 | 0.03 | -0.04 | 2.253 | 0.648 | 24.95 | 18.2 |
| 3.9 | 5.47 | 4.23 | 4.44 | 0.14 | -0.13 | 0.00 | 2.97 | 2.88 | 2.96 | -0.05 | 0.04 | 0.02 | 2.266 | 0.648 | 25.63 | 18.3 |
| 4.0 | 5.53 | 4.41 | 4.58 | 0.18 | -0.16 | -0.01 | 3.26 | 3.02 | 3.02 | 0.01 | -0.02 | 0.12 | 2.301 | 0.674 | 27.33 | 18.9 |
| 4.1 | 5.47 | 4.38 | 4.74 | 0.21 | -0.16 | 0.05 | 3.72 | 3.11 | 3.19 | 0.04 | -0.12 | 0.10 | 2.320 | 0.720 | 29.92 | 19.5 |
| 4.2 | 5.05 | 4.51 | 4.68 | 0.25 | -0.02 | 0.13 | 3.82 | 3.14 | 3.58 | 0.17 | -0.18 | 0.25 | 2.307 | 0.762 | 32.42 | 19.8 |
| 4.3 | 5.33 | 4.69 | 4.55 | 0.14 | 0.03 | 0.07 | 3.68 | 3.48 | 3.58 | 0.32 | -0.07 | 0.41 | 2.334 | 0.767 | 33.42 | 20.2 |
| 4.4 | 5.52 | 4.38 | 4.66 | -0.08 | -0.05 | -0.18 | 4.48 | 3.88 | 3.97 | 0.32 | -0.02 | 0.58 | 2.368 | 0.868 | 38.72 | 21.7 |
| 4.5 | 4.86 | 4.17 | 4.19 | -0.17 | -0.19 | -0.46 | 5.03 | 3.81 | 4.22 | 0.14 | -0.10 | 0.32 | 2.302 | 0.946 | 43.14 | 22.0 |
| 4.6 | 4.42 | 4.10 | 4.01 | -0.08 | -0.13 | -0.35 | 5.00 | 4.02 | 4.19 | 0.03 | -0.36 | 0.12 | 2.264 | 0.972 | 45.33 | 21.9 |
| 4.7 | 4.20 | 3.72 | 3.74 | -0.04 | 0.13 | -0.30 | 5.29 | 4.08 | 4.28 | 0.07 | -0.38 | 0.05 | 2.221 | 1.024 | 48.78 | 22.2 |
| 4.8 | 3.39 | 3.60 | 3.54 | -0.06 | 0.19 | -0.22 | 5.56 | 3.84 | 4.07 | 0.03 | -0.27 | -0.01 | 2.146 | 1.046 | 50.89 | 21.9 |
| 4.9 | 2.67 | 3.68 | 3.65 | -0.02 | 0.20 | -0.15 | 4.96 | 3.84 | 4.10 | 0.00 | -0.30 | -0.06 | 2.094 | 1.027 | 50.99 | 21.4 |
| 5.0 | 2.76 | 3.64 | 3.42 | 0.01 | 0.38 | 0.01 | 4.50 | 3.94 | 4.21 | -0.03 | -0.35 | -0.07 | 2.075 | 1.016 | 51.51 | 21.1 |
| 5.1 | 2.68 | 3.57 | 3.38 | 0.10 | 0.55 | 0.11 | 4.45 | 4.03 | 4.09 | -0.01 | -0.14 | 0.06 | 2.060 | 1.017 | 52.59 | 21.0 |
| 5.2 | 2.50 | 3.46 | 3.42 | 0.11 | 0.51 | 0.13 | 4.22 | 4.08 | 4.19 | 0.08 | 0.02 | 0.12 | 2.042 | 1.020 | 53.76 | 20.9 |
| 5.3 | 2.55 | 3.46 | 3.37 | 0.09 | 0.51 | 0.19 | 3.96 | 4.15 | 4.39 | 0.09 | 0.12 | 0.29 | 2.041 | 1.021 | 54.84 | 20.8 |
| 5.4 | 2.68 | 3.45 | 3.16 | 0.08 | 0.46 | 0.04 | 3.90 | 4.40 | 4.67 | 0.15 | 0.27 | 0.43 | 2.051 | 1.053 | 57.66 | 21.2 |
| 5.5 | 2.76 | 3.07 | 2.74 | 0.05 | 0.32 | -0.06 | 3.89 | 4.74 | 4.77 | 0.14 | 0.31 | 0.41 | 2.020 | 1.106 | 61.64 | 21.8 |
| 5.6 | 2.79 | 2.60 | 2.38 | 0.07 | 0.30 | -0.07 | 4.03 | 4.64 | 4.68 | 0.17 | 0.29 | 0.43 | 1.967 | 1.131 | 64.22 | 21.9 |
| 5.7 | 2.75 | 2.42 | 2.11 | 0.03 | 0.30 | -0.18 | 4.12 | 4.50 | 4.47 | 0.23 | 0.36 | 0.47 | 1.927 | 1.132 | 65.41 | 21.7 |
| 5.8 | 2.62 | 2.21 | 2.04 | -0.04 | 0.24 | -0.22 | 4.36 | 4.42 | 4.26 | 0.25 | 0.44 | 0.41 | 1.898 | 1.145 | 67.32 | 21.8 |
| 5.9 | 2.26 | 2.12 | 2.03 | -0.14 | 0.14 | -0.24 | 4.42 | 4.33 | 4.28 | 0.24 | 0.51 | 0.50 | 1.868 | 1.163 | 69.52 | 21.9 |
| 6.0 | 1.98 | 1.85 | 1.71 | -0.18 | -0.03 | -0.47 | 4.30 | 4.34 | 4.33 | 0.12 | 0.54 | 0.50 | 1.809 | 1.195 | 72.65 | 22.3 |
| 6.1 | 1.78 | 1.61 | 1.45 | -0.10 | -0.16 | -0.52 | 4.08 | 4.05 | 4.00 | 0.08 | 0.43 | 0.31 | 1.728 | 1.170 | 72.35 | 21.7 |
| 6.2 | 1.81 | 1.62 | 1.48 | -0.11 | -0.17 | -0.50 | 3.87 | 3.87 | 3.74 | 0.10 | 0.36 | 0.28 | 1.702 | 1.124 | 70.63 | 20.7 |
| 6.3 | 1.84 | 1.56 | 1.54 | -0.09 | -0.25 | -0.56 | 3.88 | 3.73 | 3.62 | 0.06 | 0.34 | 0.21 | 1.693 | 1.105 | 70.56 | 20.3 |
| 6.4 | 1.75 | 1.58 | 1.58 | -0.04 | -0.28 | -0.55 | 3.91 | 3.62 | 3.61 | 0.08 | 0.17 | 0.11 | 1.688 | 1.101 | 71.42 | 20.2 |
| 6.5 | 1.57 | 1.53 | 1.49 | -0.03 | -0.19 | -0.51 | 3.89 | 3.60 | 3.61 | 0.15 | 0.13 | 0.05 | 1.663 | 1.112 | 73.28 | 20.3 |
| 6.6 | 1.46 | 1.48 | 1.40 | -0.10 | -0.19 | -0.48 | 3.75 | 3.49 | 3.56 | 0.21 | 0.13 | 0.02 | 1.632 | 1.103 | 73.79 | 20.0 |
| 6.7 | 1.40 | 1.46 | 1.26 | -0.19 | -0.20 | -0.48 | 3.70 | 3.43 | 3.49 | 0.17 | 0.09 | 0.01 | 1.607 | 1.102 | 74.80 | 20.0 |
| 6.8 | 1.24 | 1.41 | 1.17 | -0.16 | -0.16 | -0.48 | 3.62 | 3.38 | 3.29 | 0.14 | 0.06 | -0.03 | 1.570 | 1.092 | 75.24 | 19.7 |
| 6.9 | 1.11 | 1.35 | 1.21 | -0.23 | -0.13 | -0.47 | 3.40 | 3.28 | 3.16 | 0.18 | 0.05 | -0.07 | 1.537 | 1.067 | 74.65 | 19.1 |
| 7.0 | 1.23 | 1.36 | 1.20 | -0.31 | -0.13 | -0.46 | 3.15 | 3.19 | 3.06 | 0.11 | 0.07 | -0.11 | 1.524 | 1.029 | 72.98 | 18.3 |
| 7.1 | 1.37 | 1.32 | 1.25 | -0.32 | -0.15 | -0.42 | 3.23 | 3.17 | 2.98 | 0.01 | 0.04 | -0.16 | 1.534 | 1.019 | 73.35 | 18.0 |
| 7.2 | 1.26 | 1.30 | 1.24 | -0.27 | -0.11 | -0.38 | 3.28 | 3.06 | 2.94 | -0.05 | 0.00 | -0.18 | 1.518 | 1.018 | 74.32 | 17.9 |
| 7.3 | 1.16 | 1.32 | 1.27 | -0.25 | -0.06 | -0.33 | 3.18 | 3.04 | 2.83 | -0.05 | 0.03 | -0.17 | 1.503 | 1.004 | 74.25 | 17.5 |
| 7.4 | 1.15 | 1.27 | 1.36 | -0.27 | -0.08 | -0.35 | 3.11 | 2.96 | 2.83 | -0.10 | 0.08 | -0.15 | 1.497 | 0.991 | 74.36 | 17.2 |
| 7.5 | 1.09 | 1.30 | 1.35 | -0.23 | -0.13 | -0.36 | 3.04 | 2.86 | 2.85 | -0.16 | 0.07 | -0.20 | 1.487 | 0.982 | 74.64 | 17.0 |
| 7.6 | 1.09 | 1.38 | 1.35 | -0.16 | -0.12 | -0.32 | 2.96 | 2.85 | 2.85 | -0.17 | 0.01 | -0.23 | 1.488 | 0.970 | 74.72 | 16.7 |
| 7.7 | 1.06 | 1.39 | 1.32 | -0.14 | -0.07 | -0.30 | 2.88 | 2.90 | 2.86 | -0.13 | 0.03 | -0.25 | 1.483 | 0.970 | 75.72 | 16.7 |
| 7.8 | 1.12 | 1.37 | 1.30 | -0.17 | -0.10 | -0.25 | 2.82 | 2.92 | 2.84 | -0.16 | 0.06 | -0.26 | 1.481 | 0.965 | 76.26 | 16.5 |
| 7.9 | 1.11 | 1.32 | 1.29 | -0.13 | -0.12 | -0.26 | 2.84 | 2.95 | 2.86 | -0.21 | 0.03 | -0.24 | 1.480 | 0.974 | 78.02 | 16.7 |
| 8.0 | 1.04 | 1.29 | 1.23 | -0.09 | -0.11 | -0.27 | 2.84 | 2.95 | 2.88 | -0.23 | 0.00 | -0.32 | 1.467 | 0.985 | 79.85 | 16.9 |
| 8.1 | 0.96 | 1.20 | 1.12 | -0.02 | -0.09 | -0.14 | 2.75 | 3.02 | 2.86 | -0.23 | 0.02 | -0.37 | 1.443 | 0.995 | 81.71 | 17.0 |
| 8.2 | 0.94 | 1.02 | 1.07 | 0.04 | -0.11 | -0.06 | 2.64 | 2.95 | 2.79 | -0.17 | 0.00 | -0.28 | 1.411 | 0.990 | 82.25 | 16.9 |
| 8.3 | 0.97 | 1.00 | 1.01 | 0.02 | -0.09 | -0.08 | 2.53 | 2.81 | 2.75 | -0.10 | -0.01 | -0.22 | 1.391 | 0.969 | 81.52 | 16.4 |
| 8.4 | 1.05 | 1.00 | 0.96 | -0.04 | -0.08 | -0.09 | 2.50 | 2.78 | 2.65 | -0.11 | -0.01 | -0.21 | 1.383 | 0.955 | 81.28 | 16.1 |
| 8.5 | 1.08 | 0.94 | 0.97 | -0.02 | -0.06 | -0.09 | 2.51 | 2.74 | 2.57 | -0.17 | -0.01 | -0.21 | 1.377 | 0.947 | 81.58 | 15.9 |
| 8.6 | 1.04 | 0.89 | 0.98 | 0.06 | -0.04 | -0.06 | 2.53 | 2.65 | 2.52 | -0.14 | 0.02 | -0.21 | 1.362 | 0.943 | 82.22 | 15.8 |
| 8.7 | 1.01 | 0.93 | 0.98 | 0.03 | -0.06 | -0.07 | 2.47 | 2.56 | 2.49 | -0.09 | 0.05 | -0.15 | 1.353 | 0.925 | 81.59 | 15.3 |
| 8.8 | 1.00 | 0.95 | 0.98 | 0.01 | -0.09 | -0.14 | 2.45 | 2.61 | 2.45 | -0.12 | 0.05 | -0.17 | 1.353 | 0.925 | 82.47 | 15.3 |
| 8.9 | 0.98 | 0.83 | 0.98 | 0.05 | -0.12 | -0.12 | 2.40 | 2.57 | 2.41 | -0.14 | 0.05 | -0.23 | 1.335 | 0.921 | 83.12 | 15.3 |
| 9.0 | 0.97 | 0.80 | 1.00 | 0.10 | -0.16 | -0.07 | 2.35 | 2.46 | 2.37 | -0.09 | 0.01 | -0.23 | 1.321 | 0.906 | 82.62 | 14.9 |
| 9.1 | 1.00 | 0.80 | 1.04 | 0.08 | -0.16 | -0.06 | 2.29 | 2.38 | 2.37 | -0.05 | -0.03 | -0.22 | 1.318 | 0.889 | 82.04 | 14.5 |
| 9.2 | 1.05 | 0.84 | 1.02 | 0.06 | -0.14 | -0.05 | 2.25 | 2.29 | 2.40 | -0.03 | -0.08 | -0.21 | 1.319 | 0.877 | 81.81 | 14.2 |
| 9.3 | 1.10 | 0.89 | 0.99 | 0.04 | -0.08 | -0.06 | 2.27 | 2.28 | 2.39 | -0.03 | -0.11 | -0.19 | 1.326 | 0.874 | 82.36 | 14.1 |
| 9.4 | 1.10 | 0.90 | 0.94 | 0.03 | -0.04 | -0.06 | 2.32 | 2.26 | 2.40 | -0.01 | -0.05 | -0.23 | 1.324 | 0.879 | 83.77 | 14.2 |
| 9.5 | 1.04 | 0.92 | 0.88 | 0.00 | -0.08 | -0.03 | 2.33 | 2.27 | 2.34 | -0.01 | -0.03 | -0.24 | 1.313 | 0.881 | 84.84 | 14.3 |
| 9.6 | 1.04 | 0.90 | 0.87 | -0.04 | -0.09 | -0.01 | 2.28 | 2.28 | 2.28 | -0.04 | -0.07 | -0.25 | 1.304 | 0.873 | 84.95 | 14.1 |
| 9.7 | 1.05 | 0.88 | 0.89 | -0.03 | -0.03 | 0.04 | 2.33 | 2.24 | 2.25 | -0.11 | -0.10 | -0.24 | 1.303 | 0.872 | 85.73 | 14.0 |
| 9.8 | 0.97 | 0.87 | 0.87 | 0.05 | 0.00 | 0.05 | 2.31 | 2.22 | 2.23 | -0.12 | -0.04 | -0.20 | 1.290 | 0.874 | 86.78 | 14.1 |
| 9.9 | 0.99 | 0.87 | 0.87 | 0.07 | -0.03 | 0.03 | 2.25 | 2.20 | 2.19 | -0.08 | -0.03 | -0.20 | 1.285 | 0.861 | 86.42 | 13.8 |
| 10.0 | 0.97 | 0.85 | 0.86 | 0.06 | -0.03 | 0.05 | 2.27 | 2.20 | 2.18 | -0.06 | -0.02 | -0.24 | 1.282 | 0.865 | 87.70 | 13.9 |
| 10.1 | 0.95 | 0.81 | 0.86 | 0.04 | -0.05 | 0.12 | 2.26 | 2.18 | 2.16 | -0.06 | -0.02 | -0.22 | 1.273 | 0.864 | 88.43 | 13.9 |
| 10.2 | 0.89 | 0.78 | 0.84 | 0.07 | -0.06 | 0.14 | 2.22 | 2.14 | 2.14 | -0.09 | -0.02 | -0.19 | 1.257 | 0.862 | 89.16 | 13.9 |
| 10.3 | 0.92 | 0.76 | 0.84 | 0.10 | -0.07 | 0.17 | 2.15 | 2.06 | 2.11 | -0.05 | -0.04 | -0.14 | 1.246 | 0.845 | 88.21 | 13.5 |
| 10.4 | 0.99 | 0.81 | 0.83 | 0.08 | -0.06 | 0.18 | 2.16 | 2.03 | 2.09 | -0.02 | -0.07 | -0.08 | 1.253 | 0.835 | 88.00 | 13.3 |
| 10.5 | 0.97 | 0.78 | 0.83 | 0.07 | -0.03 | 0.14 | 2.23 | 1.99 | 2.06 | -0.03 | -0.08 | -0.03 | 1.251 | 0.838 | 89.15 | 13.3 |
| 10.6 | 0.91 | 0.87 | 0.84 | 0.09 | -0.01 | 0.09 | 2.24 | 1.93 | 2.06 | -0.04 | -0.07 | -0.03 | 1.250 | 0.831 | 89.31 | 13.1 |
| 10.7 | 0.88 | 0.93 | 0.82 | 0.11 | 0.03 | 0.08 | 2.22 | 2.00 | 2.07 | -0.02 | -0.06 | -0.05 | 1.255 | 0.835 | 90.55 | 13.2 |
| 10.8 | 0.85 | 0.91 | 0.79 | 0.10 | 0.02 | 0.09 | 2.24 | 2.08 | 2.06 | 0.01 | -0.02 | -0.05 | 1.254 | 0.850 | 92.99 | 13.6 |
| 10.9 | 0.79 | 0.80 | 0.74 | 0.11 | 0.01 | 0.10 | 2.22 | 2.11 | 2.04 | 0.03 | 0.00 | -0.02 | 1.233 | 0.862 | 95.23 | 14.0 |
| 11.0 | 0.74 | 0.72 | 0.72 | 0.08 | -0.01 | 0.10 | 2.20 | 2.03 | 1.97 | 0.06 | 0.03 | -0.01 | 1.208 | 0.856 | 95.38 | 13.8 |
| 11.1 | 0.71 | 0.75 | 0.73 | 0.05 | -0.06 | 0.10 | 2.14 | 1.94 | 1.94 | 0.04 | 0.01 | 0.03 | 1.197 | 0.839 | 94.40 | 13.5 |
| 11.2 | 0.68 | 0.80 | 0.76 | 0.06 | -0.05 | 0.04 | 2.13 | 1.95 | 1.89 | 0.03 | -0.03 | 0.06 | 1.199 | 0.830 | 94.20 | 13.2 |
| 11.3 | 0.64 | 0.78 | 0.78 | 0.08 | -0.03 | 0.01 | 2.08 | 1.99 | 1.93 | 0.04 | -0.03 | 0.03 | 1.197 | 0.836 | 95.72 | 13.4 |
| 11.4 | 0.64 | 0.73 | 0.72 | 0.07 | -0.03 | 0.02 | 2.02 | 1.99 | 1.93 | 0.08 | -0.02 | 0.05 | 1.183 | 0.837 | 96.70 | 13.4 |
| 11.5 | 0.66 | 0.67 | 0.70 | 0.01 | -0.04 | -0.03 | 1.99 | 1.97 | 1.86 | 0.10 | -0.04 | 0.07 | 1.169 | 0.831 | 96.81 | 13.3 |
| 12.0 | 0.51 | 0.63 | 0.66 | -0.01 | -0.03 | -0.08 | 1.84 | 1.80 | 1.82 | -0.03 | -0.04 | -0.01 | 1.122 | 0.811 | 98.66 | 13.1 |
| 12.5 | 0.63 | 0.66 | 0.70 | 0.04 | -0.03 | -0.05 | 1.70 | 1.65 | 1.66 | 0.03 | -0.03 | -0.12 | 1.108 | 0.753 | 95.43 | 11.6 |
| 13.0 | 0.55 | 0.66 | 0.61 | 0.01 | -0.02 | -0.01 | 1.63 | 1.61 | 1.68 | 0.02 | -0.04 | -0.14 | 1.086 | 0.757 | 99.77 | 11.8 |
| 13.5 | 0.49 | 0.56 | 0.60 | 0.01 | -0.01 | 0.03 | 1.55 | 1.59 | 1.55 | 0.06 | -0.03 | -0.12 | 1.051 | 0.744 | 101.74 | 11.7 |
| 14.0 | 0.53 | 0.61 | 0.51 | -0.08 | 0.01 | 0.06 | 1.45 | 1.47 | 1.51 | 0.03 | -0.05 | -0.10 | 1.030 | 0.716 | 101.57 | 11.1 |
| 14.5 | 0.55 | 0.50 | 0.47 | -0.05 | 0.02 | 0.11 | 1.38 | 1.40 | 1.36 | 0.00 | -0.04 | -0.07 | 0.993 | 0.695 | 102.18 | 10.9 |
| 15.0 | 0.53 | 0.52 | 0.55 | -0.03 | 0.01 | 0.10 | 1.33 | 1.30 | 1.26 | -0.03 | -0.04 | -0.03 | 0.985 | 0.659 | 100.19 | 10.0 |
| 15.5 | 0.53 | 0.55 | 0.54 | -0.02 | 0.04 | 0.08 | 1.24 | 1.22 | 1.20 | -0.05 | -0.02 | -0.01 | 0.968 | 0.630 | 99.05 | 9.4 |
| 16.0 | 0.54 | 0.54 | 0.54 | 0.02 | 0.04 | 0.09 | 1.16 | 1.15 | 1.17 | 0.01 | -0.04 | -0.01 | 0.952 | 0.608 | 98.53 | 8.9 |
| 16.5 | 0.54 | 0.57 | 0.58 | -0.01 | 0.03 | 0.04 | 1.10 | 1.05 | 1.06 | -0.01 | -0.01 | 0.01 | 0.941 | 0.568 | 94.92 | 8.0 |
| 17.0 | 0.57 | 0.61 | 0.63 | 0.02 | 0.05 | 0.05 | 1.02 | 1.01 | 1.01 | 0.01 | -0.01 | -0.01 | 0.946 | 0.537 | 92.56 | 7.2 |
| 17.5 | 0.59 | 0.66 | 0.63 | 0.00 | 0.03 | 0.05 | 1.00 | 0.98 | 0.99 | 0.03 | 0.00 | 0.01 | 0.950 | 0.522 | 92.61 | 6.8 |
| 18.0 | 0.63 | 0.67 | 0.65 | -0.03 | 0.01 | 0.02 | 0.96 | 0.97 | 0.98 | 0.02 | -0.01 | 0.00 | 0.953 | 0.509 | 92.89 | 6.4 |
| 18.5 | 0.64 | 0.68 | 0.72 | 0.00 | 0.03 | 0.07 | 0.95 | 0.96 | 0.97 | 0.01 | 0.00 | 0.00 | 0.963 | 0.497 | 93.26 | 6.1 |
| 19.0 | 0.66 | 0.69 | 0.67 | -0.03 | 0.02 | 0.06 | 0.90 | 0.96 | 0.96 | 0.00 | 0.02 | 0.02 | 0.956 | 0.490 | 94.45 | 6.0 |
| 19.5 | 0.71 | 0.70 | 0.70 | -0.03 | 0.02 | 0.05 | 0.90 | 0.94 | 0.96 | -0.01 | 0.01 | 0.05 | 0.966 | 0.482 | 95.35 | 5.7 |
| 20.0 | 0.75 | 0.72 | 0.72 | -0.01 | 0.02 | 0.06 | 0.90 | 0.90 | 0.90 | -0.02 | 0.02 | 0.03 | 0.971 | 0.465 | 94.19 | 5.3 |
| 20.5 | 0.77 | 0.80 | 0.76 | -0.03 | 0.01 | 0.06 | 0.90 | 0.89 | 0.91 | -0.03 | 0.02 | 0.05 | 0.991 | 0.455 | 94.44 | 5.0 |
| 21.0 | 0.85 | 0.80 | 0.80 | 0.00 | 0.00 | 0.02 | 0.90 | 0.96 | 0.94 | -0.02 | 0.00 | 0.07 | 1.014 | 0.461 | 98.14 | 5.0 |
| 21.5 | 0.84 | 0.77 | 0.77 | 0.00 | 0.01 | 0.02 | 1.10 | 1.05 | 1.02 | -0.02 | 0.05 | 0.07 | 1.028 | 0.513 | 111.88 | 6.0 |
| 22.0 | 0.72 | 0.67 | 0.72 | 0.00 | -0.03 | -0.03 | 1.13 | 1.03 | 0.97 | -0.01 | 0.03 | 0.04 | 0.991 | 0.527 | 117.42 | 6.6 |
| 22.5 | 0.60 | 0.70 | 0.80 | -0.02 | -0.02 | 0.07 | 1.11 | 0.93 | 0.97 | -0.04 | -0.03 | 0.00 | 0.981 | 0.512 | 116.79 | 6.3 |
| 23.0 | 0.59 | 0.86 | 0.85 | 0.00 | 0.01 | 0.10 | 1.02 | 1.05 | 1.05 | -0.10 | 0.01 | 0.06 | 1.014 | 0.512 | 119.44 | 6.2 |
| 23.5 | 0.66 | 0.69 | 0.75 | 0.10 | -0.03 | -0.01 | 1.11 | 1.27 | 1.32 | -0.08 | 0.05 | 0.17 | 1.029 | 0.599 | 142.73 | 8.1 |
| 24.0 | 0.57 | 0.56 | 0.49 | 0.11 | -0.04 | -0.08 | 1.20 | 1.29 | 1.30 | 0.05 | 0.05 | 0.14 | 0.978 | 0.646 | 157.03 | 9.7 |
| 24.5 | 0.42 | 0.38 | 0.35 | 0.04 | -0.04 | -0.21 | 1.26 | 1.32 | 1.40 | 0.02 | -0.04 | 0.18 | 0.939 | 0.706 | 175.31 | 11.8 |

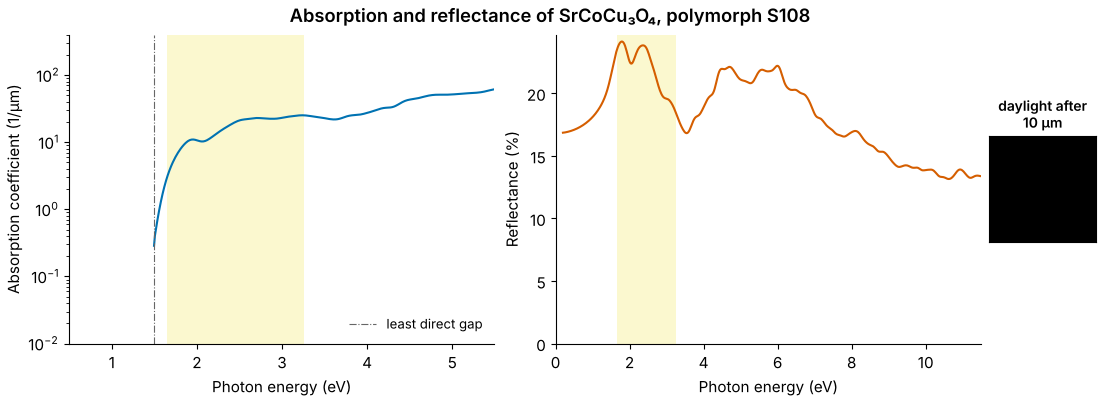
The absorption coefficient of the mean permittivity (left), and the reflectance face on as a mean over polarisations, smoothed by 0.05 eV (middle), moved up by 0.64 eV to HSE06's gap. Yellow marks the visible range. The square is the colour of daylight after 10 µm of the crystal, with no loss to reflection.

Daylight that has passed 10 µm of the crystal has the CIELAB coordinates L* 0, a* 0, b* 0, which is black. With no shift it has L* 0, a* 0, b* 0, which is black. Daylight and the eye are the CIE's standards, D65 and the observer of 1931.

These are the most prominent peaks of the mean ε₂ between bands below 11 eV, after smoothing by 0.1 eV. The shares are those of the transitions within 0.25 eV of each, by the shells on which they start and end.

| Energy (eV) | ε₂ | Largest shares |
| --- | --- | --- |
| 2.54 | 4.12 | Cu d → Co d 51%, O p → Co d 11% and Cu d → O p 11% |
| 4.72 | 4.47 | Cu d → O p 19%, Cu d → Cu d 18% and Cu d → Cu p 11% |

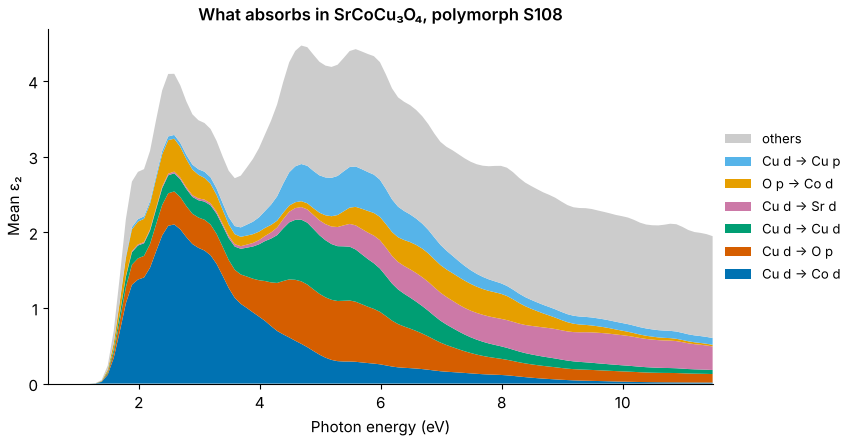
The mean ε₂, moved up by 0.64 eV to HSE06's gap, smoothed by 0.1 eV and split by the shells on which its transitions start and end. The shares are those at the coarser mesh's points, by the states' weights in the atoms' spheres.

#### Energy loss and films

A fast electron loses energy in proportion to −Im(1/ε), which peaks at a plasmon, where ε₁ passes through zero. A peak at which ε₁ stays far from zero comes from transitions between bands, and the main plasmon can lie above the range shown. Local fields, which are left out, move such peaks, and transitions above 30 eV count here only by their static part.

A free-standing film of thickness d passes the share |(1 − r²) e^(iδ) / (1 − r² e^(2iδ))|² of the light, with r = (√ε − 1)/(√ε + 1) and δ = 2π √ε d/λ. The table gives it in %, for the mean permittivity.

| Wavelength (nm) | 50 nm | 200 nm | 1000 nm |
| --- | --- | --- | --- |
| 193 | 2.5 | 0.0 | 0.0 |
| 248 | 6.1 | 0.0 | 0.0 |
| 355 | 23.3 | 0.8 | 0.0 |
| 405 | 20.6 | 0.6 | 0.0 |
| 486 | 19.8 | 0.9 | 0.0 |
| 589 | 28.8 | 7.9 | 0.0 |
| 656 | 27.8 | 7.7 | 0.0 |
| 1064 | 65.6 | 97.3 | 64.1 |
| 1550 | 81.0 | 53.5 | 81.4 |
| 2500 | 91.9 | 53.4 | 95.3 |

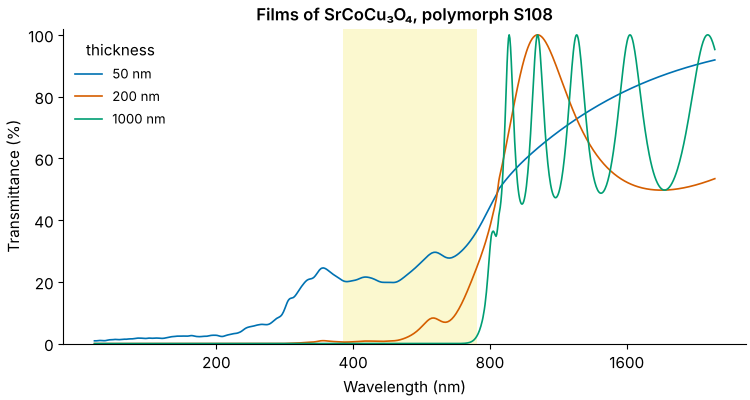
The transmittance of free-standing films of fine grains, with their interference fringes, moved up by 0.64 eV to HSE06's gap. Yellow marks the visible range.

#### Refractive index

Under the gap the principal indices are the roots of the tensor's eigenvalues, and the birefringence is the greatest less the least. The lattice's part, which lowers the index in the infrared, is left out.

| Wavelength (nm) | Least | Middle | Greatest | Mean | Birefringence |
| --- | --- | --- | --- | --- | --- |
| 1064 | 2.432 | 2.478 | 2.669 | 2.526 | 0.237 |
| 1550 | 2.367 | 2.407 | 2.559 | 2.444 | 0.192 |
| 2500 | 2.338 | 2.376 | 2.513 | 2.409 | 0.175 |
| 5000 | 2.326 | 2.363 | 2.494 | 2.394 | 0.169 |

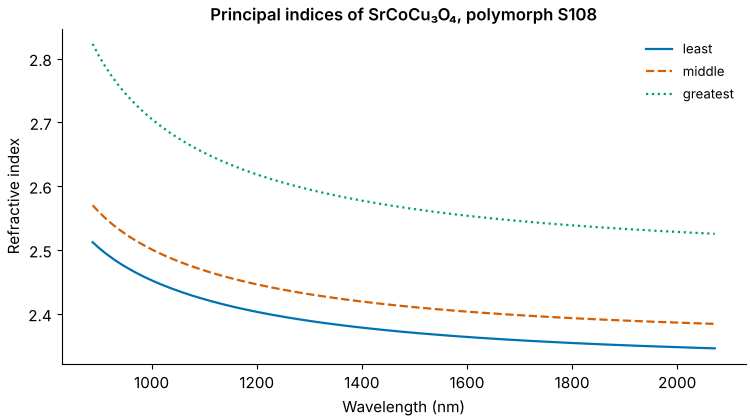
The three principal refractive indices where the crystal doesn't absorb by direct transitions, moved up by 0.64 eV to HSE06's gap. The lattice's part is left out.

Up to 1.12 eV the mean permittivity fits Sellmeier's form n² = 3.9344 + 1.7811 λ²/(λ² − 0.31066), with λ in µm, and misses by 4.0e-04 as a root mean square. From it come the group index, n − λ dn/dλ, and the dispersion of the group velocity, λ³/(2πc²) d²n/dλ². The lattice's part, which turns the dispersion negative in the infrared, is left out.

| Wavelength (nm) | Index | Group index | Dispersion (fs²/mm) |
| --- | --- | --- | --- |
| 1550 | 2.445 | 2.570 | 1208 |
| 2500 | 2.410 | 2.451 | 575 |

#### As a solar absorber

A film of thickness d with a mirror behind it absorbs the share 1 − exp(−2αd) of each energy in the standard spectrum AM1.5G (ASTM G173, 1000 W/m²), which gives its short-circuit current J. Its dark current is taken as the emission of a perfect absorber with its gap of 1.4964 eV, without spin–orbit coupling, at 300 K: J₀ = 2πq (kT)³ (x² + 2x + 2) exp(−x)/(h³c²) = 6.90e-20 mA/cm², with q the electron's charge and x the gap over kT. So a weak edge lowers the current, and isn't allowed to raise the open-circuit voltage, V = kT ln(J/J₀ + 1)/q. The efficiency is the greatest power on the diode's curve, J × V × the fill factor, over the sunlight's. All the sunlight above the gap would give 29.1 mA/cm² and 32.1%, which is Shockley and Queisser's limit. Defects, reflection and transport are left out.

| Thickness (nm) | J (mA/cm²) | Share of the light above the gap (%) | V (V) | Fill factor | Efficiency (%) |
| --- | --- | --- | --- | --- | --- |
| 50 | 17.31 | 59 | 1.214 | 0.899 | 18.9 |
| 100 | 22.17 | 76 | 1.221 | 0.899 | 24.3 |
| 200 | 25.21 | 87 | 1.224 | 0.899 | 27.7 |
| 500 | 27.35 | 94 | 1.226 | 0.899 | 30.1 |
| 1000 | 28.32 | 97 | 1.227 | 0.899 | 31.2 |
| 2000 | 28.87 | 99 | 1.228 | 0.899 | 31.9 |
| 5000 | 29.10 | 100 | 1.228 | 0.899 | 32.1 |

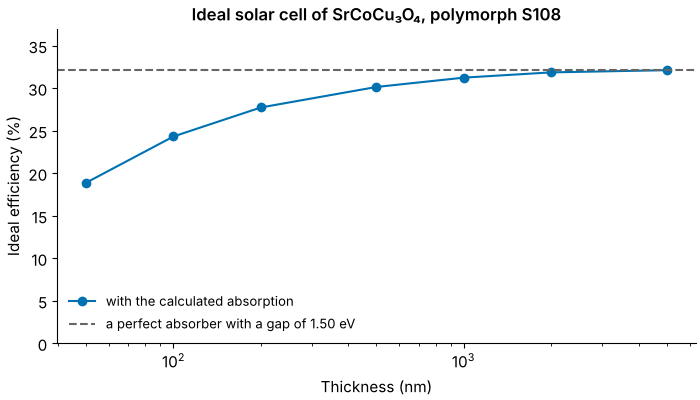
An ideal solar cell's efficiency against the film's thickness, with two passes of the light and a perfect absorber's dark current.

#### Error bars

Each value was found again from the coarser mesh's spectrum, and with the gap raised by its own error bar. Its error bar is the root of the sum of the two changes' squares. That covers the sampling of the Brillouin zone alone. The last column has each value with r²SCAN+rVV10+U's own gap. Neither covers excitons, local fields or the lattice's motion.

|  | Finer mesh | Coarser mesh | Gap raised by its error bar | ± | Shifted by 1.11 eV | With no shift |
| --- | --- | --- | --- | --- | --- | --- |
| Mean electronic permittivity after the shift | 5.715 | 5.812 | 5.636 | 0.125 | 5.258 | 6.623 |
| Least principal permittivity | 5.391 | 5.493 | 5.323 | 0.123 | 4.991 | 6.162 |
| Greatest principal permittivity | 6.192 | 6.354 | 6.096 | 0.188 | 5.644 | 7.318 |
| Mean index at 1064 nm | 2.5263 | 2.5674 | 2.4959 | 0.0511 | 2.3687 | – |
| Birefringence at 1064 nm without local fields | 0.2365 | 0.2761 | 0.2226 | 0.0420 | 0.1735 | – |
| Energy at which absorption first reaches 1 per µm (eV) | 1.559 | 1.496 | 1.627 | 0.093 | 2.011 | 0.961 |
| Absorption 0.5 eV above the least direct gap (1/µm) | 10.71 | 10.18 | 11.12 | 0.67 | 13.40 | 7.12 |
| Absorption 1 eV above the least direct gap (1/µm) | 21.06 | 19.71 | 21.70 | 1.49 | 25.30 | 15.38 |
| Ideal solar efficiency of a 500 nm film (%) | 30.14 | 31.88 | 29.21 | 1.97 | 22.20 | 26.50 |
| Ideal solar efficiency of a 2 µm film (%) | 31.86 | 32.14 | 30.82 | 1.08 | 23.38 | 27.50 |
| Solar limit of a perfect absorber with the same gap (%) | 32.12 | 32.12 | 31.11 | 1.01 | 23.55 | 27.58 |
| Reflectance at 589 nm (%) | 22.52 | 22.96 | 22.09 | 0.62 | 22.86 | 21.32 |

The error bar of HSE06's gaps is the 0.0721 eV between its two meshes, and covers the mesh alone.

#### Limits

The shift rests on HSE06. Another hybrid can give another gap, which the error bars don't cover.

Local fields differ between the axes, so they can change the birefringence by far more than its error bar here. A self-consistent response to a field includes them, and this spectrum doesn't.

Gaussians at a few k-points give the absorption just above the edge as separate bumps, and what they spill under the least direct gap is cut from ε₂ but kept in ε₁. So the onset and any thin film's efficiency are rough.

Transitions within an open shell (d–d or f–f), which are weak but can set a crystal's colour, aren't described by independent electrons. Nor are the multiplets and the pull of a hole left in such a shell, so an edge that starts on one is rough.



Further known sources of error: the limited number of empty bands.

## Carrier masses of SrCoCu3O4 (S108)

The bands are VASP's, in r²SCAN, with a Hubbard U where the polymorph has one.

The values are those of state S108, which stands for the polymorph.

### The bands

The cell, in Å, is the one relaxed in r²SCAN+rVV10, with 36 atoms. Tensors below are in its Cartesian frame, directions in square brackets are the nearest short multiples of its vectors, within 8°, and k-points are fractions of its reciprocal vectors.

```
    6.2146    -0.0221    -0.0017
    0.0650     6.4120    -0.0712
    0.0188     0.0529    12.8455
```

The density was found in r²SCAN+U without spin–orbit coupling, in VASP, with plane waves to 500 eV on a 4×4×2 mesh. rVV10, which serves the forces, is left out. U − J is 4 eV on Co d, as fixed by matching half of HSE06's gap in this compound. The moments were started parallel, as in the lowest of the calculated orders, though those were compared in another arrangement of the atoms, and the cell ended with 16.0 μB. That state is kept at every temperature. That parts the two spins' edges by 111 meV for holes and 770 meV for electrons. Once heat disorders the moments both spins would count alike, which can double a band's effective density of states and add up to (k/e) ln 2 to the size of its Seebeck coefficient.

VASP printed these iterations, with the energy, its change and the residuals:

```
       N       E                     dE             d eps       ncg     rms          rms(c)
DAV:   1     0.676129469895E+04    0.67613E+04   -0.14563E+05 24112   0.252E+03
DAV:   2     0.118962466304E+04   -0.55717E+04   -0.51864E+04 24920   0.930E+02
DAV:   3    -0.238720334473E+03   -0.14283E+04   -0.13247E+04 32912   0.570E+02
DAV:   4    -0.508756188478E+03   -0.27004E+03   -0.24312E+03 33088   0.296E+02
DAV:   5    -0.564145722273E+03   -0.55390E+02   -0.52580E+02 33280   0.171E+02
DAV:   6    -0.577711256889E+03   -0.13566E+02   -0.13022E+02 33184   0.729E+01    0.781E+01
DAV:   7    -0.396142166128E+03    0.18157E+03   -0.27032E+02 30184   0.316E+02    0.447E+01
DAV:   8    -0.397478472445E+03   -0.13363E+01   -0.77342E+01 33280   0.692E+01    0.324E+01
DAV:   9    -0.398467173640E+03   -0.98870E+00   -0.16757E+01 31648   0.815E+01    0.247E+01
DAV:  10    -0.399030152588E+03   -0.56298E+00   -0.13290E+01 32248   0.358E+01    0.127E+01
DAV:  11    -0.399408649736E+03   -0.37850E+00   -0.42936E+00 32592   0.437E+01    0.839E+00
DAV:  12    -0.399645416413E+03   -0.23677E+00   -0.13951E+00 32168   0.186E+01    0.462E+00
DAV:  13    -0.399763157671E+03   -0.11774E+00   -0.60938E-01 32872   0.870E+00    0.248E+00
DAV:  14    -0.399778760659E+03   -0.15603E-01   -0.17768E-01 32376   0.682E+00    0.176E+00
DAV:  15    -0.399792091775E+03   -0.13331E-01   -0.37254E-02 33280   0.178E+00    0.153E+00
DAV:  16    -0.399808888415E+03   -0.16797E-01   -0.21773E-02 32480   0.217E+00    0.814E-01
DAV:  17    -0.399817502213E+03   -0.86138E-02   -0.13740E-02 30304   0.298E+00    0.343E-01
DAV:  18    -0.399818455984E+03   -0.95377E-03   -0.45126E-03 31496   0.587E-01    0.250E-01
DAV:  19    -0.399819690504E+03   -0.12345E-02   -0.11843E-03 22400   0.688E-01    0.184E-01
DAV:  20    -0.399821121916E+03   -0.14314E-02   -0.11154E-03 21336   0.671E-01    0.137E-01
DAV:  21    -0.399821947873E+03   -0.82596E-03   -0.11906E-03 19760   0.414E-01    0.119E-01
DAV:  22    -0.399822530453E+03   -0.58258E-03   -0.33333E-04 15032   0.389E-01    0.105E-01
DAV:  23    -0.399823442578E+03   -0.91213E-03   -0.54200E-04 15400   0.764E-01    0.783E-02
DAV:  24    -0.399823833485E+03   -0.39091E-03   -0.53385E-04 16848   0.394E-01    0.659E-02
DAV:  25    -0.399824146306E+03   -0.31282E-03   -0.21073E-04 12528   0.404E-01    0.531E-02
DAV:  26    -0.399824427322E+03   -0.28102E-03   -0.56154E-04 14184   0.406E-01    0.488E-02
DAV:  27    -0.399824735311E+03   -0.30799E-03   -0.15094E-03 16400   0.350E-01    0.507E-02
DAV:  28    -0.399824910040E+03   -0.17473E-03   -0.41877E-04 13896   0.329E-01    0.407E-02
DAV:  29    -0.399825049727E+03   -0.13969E-03   -0.16930E-04 12168   0.356E-01    0.348E-02
DAV:  30    -0.399825182684E+03   -0.13296E-03   -0.50315E-04 14160   0.266E-01    0.282E-02
DAV:  31    -0.399825274793E+03   -0.92109E-04   -0.21769E-04 11656   0.257E-01    0.240E-02
DAV:  32    -0.399825345083E+03   -0.70290E-04   -0.23445E-04 12240   0.212E-01    0.231E-02
DAV:  33    -0.399825415194E+03   -0.70112E-04   -0.31978E-04 12608   0.218E-01    0.234E-02
DAV:  34    -0.399825486170E+03   -0.70976E-04   -0.38808E-04 12608   0.221E-01    0.235E-02
DAV:  35    -0.399825532178E+03   -0.46008E-04   -0.19361E-04 11656   0.214E-01    0.208E-02
DAV:  36    -0.399825579897E+03   -0.47718E-04   -0.17195E-04 11680   0.185E-01    0.159E-02
DAV:  37    -0.399825621024E+03   -0.41127E-04   -0.25941E-04 13288   0.118E-01    0.133E-02
DAV:  38    -0.399825638674E+03   -0.17650E-04   -0.66608E-05 11416   0.102E-01    0.123E-02
DAV:  39    -0.399825667394E+03   -0.28720E-04   -0.59586E-05 10888   0.228E-01    0.131E-02
DAV:  40    -0.399825691201E+03   -0.23808E-04   -0.63007E-05 11096   0.200E-01    0.134E-02
DAV:  41    -0.399825707358E+03   -0.16157E-04   -0.53333E-05 11352   0.122E-01    0.103E-02
DAV:  42    -0.399825718727E+03   -0.11368E-04   -0.26816E-05 10272   0.221E-01    0.113E-02
DAV:  43    -0.399825733198E+03   -0.14471E-04   -0.95839E-05 10936   0.839E-02    0.901E-03
DAV:  44    -0.399825742770E+03   -0.95726E-05   -0.49498E-05 10272   0.177E-01    0.853E-03
DAV:  45    -0.399825751800E+03   -0.90297E-05   -0.50368E-05 10968   0.144E-01    0.771E-03
DAV:  46    -0.399825761435E+03   -0.96353E-05   -0.50078E-05 10968   0.117E-01    0.526E-03
DAV:  47    -0.399825768028E+03   -0.65930E-05   -0.37808E-05 10408   0.111E-01
   1 F= -.39982577E+03 E0= -.39982577E+03  d E =-.256488E-16  mag=    16.0000
```

Transport needs the bands' slopes within a few kT of each edge, which a uniform mesh smooths over where a valley is narrow. So the levels were found on an 8×6×4 mesh. No band bends sharply enough near an edge to need a finer spacing there. The mesh has 100 distinct k-points. 38 valence and 15 conduction levels come within 1.2 eV of the edges, and BoltzTraP2 fitted each by a Fourier series that reaches 95 Å in real space. The density, the levels and the fit took 11486 s on 16 CPUs (AMD EPYC).

These are the levels in eV that VASP returned at those k-points, beginning with the nearest to either edge. V1 is the highest valence level and C1 the lowest conduction level.

| k | V3 | V2 | V1 | C1 | C2 | C3 |
| --- | --- | --- | --- | --- | --- | --- |
| (0, 0.5, 0) | 3.5510 | 3.5832 | 3.6943 | 4.5428 | 4.6243 | 4.6875 |
| (0, 0, 0.5) | 3.3712 | 3.4253 | 3.4275 | 4.5409 | 4.6186 | 4.7050 |
| (0, 0, 0.25) | 3.3512 | 3.4444 | 3.4952 | 4.5431 | 4.6223 | 4.7031 |
| (0, 0, 0) | 3.3514 | 3.4609 | 3.5351 | 4.5443 | 4.6277 | 4.7008 |
| (0.5, 0.5, 0) | 3.4785 | 3.5229 | 3.5615 | 4.5460 | 4.6319 | 4.6683 |
| (0.375, 0.5, 0) | 3.5124 | 3.5131 | 3.5922 | 4.5465 | 4.6321 | 4.6722 |
| (0.125, 0.5, 0) | 3.5354 | 3.5751 | 3.6776 | 4.5471 | 4.6265 | 4.6953 |
| (0.125, −0.333, −0.25) | 3.4801 | 3.5133 | 3.5823 | 4.5472 | 4.6287 | 4.6832 |
| (0, 0.5, 0.25) | 3.5522 | 3.5616 | 3.6610 | 4.5478 | 4.6205 | 4.6886 |
| (0, 0.333, 0.25) | 3.4897 | 3.5239 | 3.6109 | 4.5485 | 4.6184 | 4.7008 |
| (0.125, −0.167, −0.25) | 3.4042 | 3.4549 | 3.4838 | 4.5486 | 4.6104 | 4.6996 |
| (0.25, 0.5, 0) | 3.5147 | 3.5510 | 3.6387 | 4.5486 | 4.6306 | 4.6846 |
| (0, 0.167, 0.25) | 3.3803 | 3.4637 | 3.5276 | 4.5487 | 4.6185 | 4.6969 |
| (0, 0.167, 0.5) | 3.4128 | 3.4450 | 3.4682 | 4.5491 | 4.6281 | 4.6944 |
| (0.125, 0, 0.5) | 3.3720 | 3.4163 | 3.4387 | 4.5498 | 4.6054 | 4.7286 |
| (0.125, 0.5, −0.25) | 3.5270 | 3.5511 | 3.6425 | 4.5501 | 4.6278 | 4.6974 |
| (0.125, 0, −0.25) | 3.3607 | 3.4483 | 3.4514 | 4.5507 | 4.6049 | 4.7263 |
| (0.125, −0.167, 0.5) | 3.3871 | 3.4463 | 3.4786 | 4.5510 | 4.6202 | 4.7053 |
| (0, 0.333, 0) | 3.4856 | 3.5543 | 3.6466 | 4.5511 | 4.6341 | 4.6927 |
| (0.125, −0.333, 0) | 3.4884 | 3.5379 | 3.6154 | 4.5515 | 4.6287 | 4.6971 |
| (0, 0.167, 0) | 3.3661 | 3.4922 | 3.5674 | 4.5516 | 4.6313 | 4.6965 |
| (0, 0.5, 0.5) | 3.5244 | 3.5746 | 3.6086 | 4.5518 | 4.6179 | 4.6879 |
| (0.25, −0.333, −0.25) | 3.4555 | 3.4939 | 3.5565 | 4.5528 | 4.6222 | 4.6954 |
| (0, 0.167, −0.25) | 3.3696 | 3.4792 | 3.5324 | 4.5531 | 4.6384 | 4.6941 |
| (0, 0.333, 0.5) | 3.4978 | 3.5205 | 3.5552 | 4.5547 | 4.6325 | 4.6860 |
| (0.25, −0.333, 0) | 3.4604 | 3.5143 | 3.5743 | 4.5548 | 4.6196 | 4.7070 |
| (0.375, −0.333, 0) | 3.4426 | 3.4842 | 3.5355 | 4.5552 | 4.6200 | 4.7031 |
| (0.375, −0.333, −0.25) | 3.4450 | 3.4680 | 3.5270 | 4.5552 | 4.6211 | 4.6944 |
| (0.125, −0.333, 0.5) | 3.4873 | 3.5007 | 3.5539 | 4.5571 | 4.6526 | 4.6760 |
| (0.25, 0.5, −0.25) | 3.4906 | 3.5239 | 3.6085 | 4.5573 | 4.6410 | 4.6767 |
| (0.125, 0.5, 0.25) | 3.5376 | 3.5588 | 3.6468 | 4.5578 | 4.6281 | 4.6844 |
| (0, 0.333, −0.25) | 3.4893 | 3.5400 | 3.6138 | 4.5580 | 4.6494 | 4.6798 |
| (0.125, −0.167, 0) | 3.3879 | 3.4851 | 3.5312 | 4.5584 | 4.6121 | 4.7120 |
| (0.125, 0.5, 0.5) | 3.5193 | 3.5529 | 3.5940 | 4.5591 | 4.6310 | 4.6867 |
| (0.125, 0, 0) | 3.3552 | 3.4740 | 3.5131 | 4.5594 | 4.6082 | 4.7302 |
| (0.125, 0, 0.25) | 3.3574 | 3.4508 | 3.5053 | 4.5595 | 4.6080 | 4.7349 |
| (0.5, 0.333, 0) | 3.4517 | 3.4854 | 3.5047 | 4.5599 | 4.6225 | 4.6883 |
| (0.5, 0.333, 0.25) | 3.4240 | 3.4793 | 3.4938 | 4.5601 | 4.6264 | 4.6792 |
| (0.25, −0.167, −0.25) | 3.4067 | 3.4514 | 3.4592 | 4.5620 | 4.5987 | 4.7244 |
| (0.125, −0.167, 0.25) | 3.3747 | 3.4762 | 3.5245 | 4.5621 | 4.6195 | 4.7219 |
| (0.125, 0.167, 0.5) | 3.3913 | 3.4398 | 3.4626 | 4.5627 | 4.6156 | 4.6987 |
| (0.125, −0.333, 0.25) | 3.4876 | 3.5288 | 3.5926 | 4.5631 | 4.6425 | 4.6994 |
| (0.375, 0.5, −0.25) | 3.4770 | 3.4883 | 3.5669 | 4.5632 | 4.6380 | 4.6655 |
| (0.125, 0.167, −0.25) | 3.3801 | 3.4944 | 3.4971 | 4.5633 | 4.6234 | 4.7077 |
| (0.375, 0.5, 0.25) | 3.4898 | 3.5163 | 3.5421 | 4.5638 | 4.6319 | 4.6730 |
| (0.25, 0.5, 0.25) | 3.5082 | 3.5451 | 3.6003 | 4.5640 | 4.6281 | 4.6887 |
| (0.375, −0.167, −0.25) | 3.3793 | 3.4441 | 3.4555 | 4.5646 | 4.6127 | 4.7234 |
| (0.125, 0.333, 0) | 3.4652 | 3.5599 | 3.6394 | 4.5647 | 4.6441 | 4.6657 |
| (0.125, 0.333, −0.25) | 3.4708 | 3.5413 | 3.5935 | 4.5647 | 4.6537 | 4.6653 |
| (0.5, 0.5, 0.25) | 3.4659 | 3.4853 | 3.5294 | 4.5648 | 4.6350 | 4.6649 |
| (0.125, 0.333, 0.5) | 3.4937 | 3.4951 | 3.5419 | 4.5664 | 4.6362 | 4.6563 |
| (0.375, 0.333, 0.25) | 3.4632 | 3.4966 | 3.5074 | 4.5671 | 4.6258 | 4.6717 |
| (0.125, 0.333, 0.25) | 3.4552 | 3.5286 | 3.6111 | 4.5672 | 4.6290 | 4.6536 |
| (0.25, −0.167, 0.5) | 3.3889 | 3.4445 | 3.4642 | 4.5677 | 4.6035 | 4.7265 |
| (0.375, 0.333, 0) | 3.4710 | 3.5189 | 3.5296 | 4.5682 | 4.6248 | 4.6774 |
| (0.5, 0.167, 0.25) | 3.3495 | 3.4331 | 3.4649 | 4.5690 | 4.6273 | 4.7071 |
| (0.25, 0, 0.5) | 3.3900 | 3.4037 | 3.4268 | 4.5691 | 4.6024 | 4.7319 |
| (0.25, −0.333, 0.5) | 3.4469 | 3.4970 | 3.5252 | 4.5701 | 4.6289 | 4.7001 |
| (0.25, 0, −0.25) | 3.3495 | 3.4051 | 3.4626 | 4.5703 | 4.6012 | 4.7346 |
| (0.25, 0.5, 0.5) | 3.5088 | 3.5167 | 3.5522 | 4.5704 | 4.6417 | 4.6803 |
| (0.125, 0.167, 0) | 3.3558 | 3.5113 | 3.5588 | 4.5705 | 4.6189 | 4.7138 |
| (0.125, 0.167, 0.25) | 3.3820 | 3.4731 | 3.5396 | 4.5712 | 4.6094 | 4.7060 |
| (0.5, 0.167, 0) | 3.3340 | 3.4245 | 3.4940 | 4.5717 | 4.6352 | 4.7081 |
| (0.375, −0.167, 0) | 3.3569 | 3.4443 | 3.4888 | 4.5719 | 4.6189 | 4.7271 |
| (0.5, 0, 0) | 3.3003 | 3.3865 | 3.4935 | 4.5726 | 4.6516 | 4.7096 |
| (0.375, 0, 0) | 3.3107 | 3.4099 | 3.4959 | 4.5742 | 4.6367 | 4.7222 |
| (0.25, 0.333, 0) | 3.4661 | 3.5478 | 3.5940 | 4.5743 | 4.6288 | 4.6764 |
| (0.25, −0.333, 0.25) | 3.4636 | 3.5135 | 3.5428 | 4.5743 | 4.6229 | 4.7182 |
| (0.25, −0.167, 0) | 3.3817 | 3.4835 | 3.4891 | 4.5743 | 4.5993 | 4.7335 |
| (0.375, 0, −0.25) | 3.3348 | 3.3879 | 3.4627 | 4.5744 | 4.6256 | 4.7223 |
| (0.25, 0.333, 0.25) | 3.4490 | 3.5261 | 3.5674 | 4.5746 | 4.6214 | 4.6680 |
| (0.5, 0, 0.25) | 3.3230 | 3.3956 | 3.4618 | 4.5750 | 4.6444 | 4.7078 |
| (0.375, −0.167, 0.5) | 3.3886 | 3.4307 | 3.4330 | 4.5766 | 4.6136 | 4.7138 |
| (0.25, 0, 0) | 3.3364 | 3.4618 | 3.4932 | 4.5767 | 4.6083 | 4.7406 |
| (0.25, 0, 0.25) | 3.3429 | 3.4656 | 3.4751 | 4.5771 | 4.6085 | 4.7395 |
| (0.375, 0, 0.5) | 3.3778 | 3.4045 | 3.4059 | 4.5772 | 4.6230 | 4.7167 |
| (0.375, 0, 0.25) | 3.3216 | 3.4288 | 3.4667 | 4.5773 | 4.6343 | 4.7149 |
| (0.5, 0, 0.5) | 3.3758 | 3.3989 | 3.4004 | 4.5777 | 4.6377 | 4.7059 |
| (0.375, 0.167, 0) | 3.3297 | 3.4475 | 3.5101 | 4.5779 | 4.6343 | 4.7018 |
| (0.375, 0.167, 0.25) | 3.3322 | 3.4514 | 3.4796 | 4.5785 | 4.6270 | 4.7015 |
| (0.375, 0.5, 0.5) | 3.4709 | 3.5009 | 3.5027 | 4.5801 | 4.6421 | 4.6636 |
| (0.25, 0.333, −0.25) | 3.4417 | 3.5244 | 3.5410 | 4.5805 | 4.6322 | 4.6729 |
| (0.375, −0.333, 0.25) | 3.4370 | 3.4813 | 3.4834 | 4.5808 | 4.6206 | 4.7004 |
| (0.375, −0.333, 0.5) | 3.4396 | 3.4714 | 3.4816 | 4.5809 | 4.6224 | 4.6901 |
| (0.5, 0.167, 0.5) | 3.3875 | 3.3986 | 3.4219 | 4.5814 | 4.6292 | 4.6956 |
| (0.25, 0.167, 0.5) | 3.3915 | 3.4274 | 3.4388 | 4.5818 | 4.6105 | 4.6917 |
| (0.25, 0.333, 0.5) | 3.4399 | 3.4942 | 3.4965 | 4.5822 | 4.6222 | 4.6655 |
| (0.25, 0.167, −0.25) | 3.3471 | 3.4316 | 3.4976 | 4.5824 | 4.6151 | 4.7007 |
| (0.5, 0.167, −0.25) | 3.3554 | 3.3841 | 3.4697 | 4.5828 | 4.6393 | 4.6951 |
| (0.25, −0.167, 0.25) | 3.3681 | 3.4805 | 3.4871 | 4.5833 | 4.6009 | 4.7384 |
| (0.5, 0.5, 0.5) | 3.4639 | 3.4802 | 3.4879 | 4.5833 | 4.6458 | 4.6552 |
| (0.375, −0.167, 0.25) | 3.3572 | 3.4338 | 3.4735 | 4.5840 | 4.6205 | 4.7143 |
| (0.375, 0.167, −0.25) | 3.3545 | 3.3781 | 3.4830 | 4.5844 | 4.6320 | 4.6924 |
| (0.5, 0.333, 0.5) | 3.4285 | 3.4403 | 3.4616 | 4.5859 | 4.6294 | 4.6701 |
| (0.25, 0.167, 0.25) | 3.3501 | 3.4849 | 3.5036 | 4.5860 | 4.6120 | 4.6998 |
| (0.5, 0.333, −0.25) | 3.4317 | 3.4344 | 3.4631 | 4.5860 | 4.6226 | 4.6819 |
| (0.375, 0.167, 0.5) | 3.3833 | 3.3843 | 3.4315 | 4.5864 | 4.6233 | 4.6904 |
| (0.25, 0.167, 0) | 3.3428 | 3.5076 | 3.5207 | 4.5868 | 4.6161 | 4.7100 |
| (0.375, 0.333, 0.5) | 3.4145 | 3.4317 | 3.4815 | 4.5892 | 4.6229 | 4.6639 |
| (0.375, 0.333, −0.25) | 3.4209 | 3.4732 | 3.4931 | 4.5906 | 4.6209 | 4.6708 |

BoltzTraP2 returned 3.6942 eV for the valence band's top and 4.5409 eV for the conduction band's bottom. Their difference is a gap of 0.847 eV, against 0.326 eV in the run that relaxed the cell, which had rVV10 and other settings, and no Hubbard term. The gap is left as it is, with no hybrid's correction.

A series can swing between its points, so 36 further k-points beside the edges were calculated and kept out of the fit:

| k | V1 calculated | V1 fitted | C1 calculated | C1 fitted |
| --- | --- | --- | --- | --- |
| (0.009, −0.005, 0.011) | 3.5350 | 3.5351 | 4.5444 | 4.5444 |
| (0.006, 0.026, −0.028) | 3.5353 | 3.5355 | 4.5446 | 4.5447 |
| (−0.024, 0.016, 0.071) | 3.5287 | 3.5285 | 4.5443 | 4.5444 |
| (−0.044, 0.068, −0.057) | 3.5356 | 3.5370 | 4.5479 | 4.5480 |
| (0.009, −0.005, 0.261) | 3.4944 | 3.4939 | 4.5435 | 4.5435 |
| (0.006, 0.026, 0.222) | 3.5052 | 3.5057 | 4.5439 | 4.5439 |
| (−0.024, 0.016, 0.321) | 3.4651 | 3.4639 | 4.5416 | 4.5415 |
| (−0.044, 0.068, 0.193) | 3.5013 | 3.5001 | 4.5437 | 4.5436 |
| (0.009, −0.005, −0.489) | 3.4276 | 3.4278 | 4.5409 | 4.5409 |
| (0.006, 0.026, 0.472) | 3.4315 | 3.4308 | 4.5413 | 4.5413 |
| (−0.024, 0.016, −0.429) | 3.4456 | 3.4399 | 4.5419 | 4.5419 |
| (−0.044, 0.068, 0.443) | 3.4351 | 3.4403 | 4.5419 | 4.5417 |
| (0.009, 0.329, 0.011) | 3.6451 | 3.6451 | 4.5516 | 4.5517 |
| (0.006, 0.359, −0.028) | 3.6591 | 3.6594 | 4.5506 | 4.5506 |
| (−0.024, 0.349, 0.071) | 3.6470 | 3.6474 | 4.5472 | 4.5472 |
| (−0.044, 0.401, −0.057) | 3.6690 | 3.6696 | 4.5482 | 4.5479 |
| (0.009, 0.495, 0.011) | 3.6941 | 3.6942 | 4.5429 | 4.5429 |
| (0.006, −0.474, −0.028) | 3.6922 | 3.6924 | 4.5429 | 4.5430 |
| (−0.024, −0.484, 0.071) | 3.6902 | 3.6907 | 4.5437 | 4.5438 |
| (−0.044, −0.432, −0.057) | 3.6838 | 3.6844 | 4.5464 | 4.5470 |
| (0.009, 0.495, 0.261) | 3.6587 | 3.6582 | 4.5483 | 4.5483 |
| (0.006, −0.474, 0.222) | 3.6663 | 3.6669 | 4.5485 | 4.5484 |
| (−0.024, −0.484, 0.321) | 3.6416 | 3.6391 | 4.5500 | 4.5499 |
| (−0.044, −0.432, 0.193) | 3.6627 | 3.6634 | 4.5504 | 4.5504 |
| (0.134, 0.495, 0.011) | 3.6758 | 3.6759 | 4.5479 | 4.5480 |
| (0.131, −0.474, −0.028) | 3.6717 | 3.6716 | 4.5459 | 4.5457 |
| (0.101, −0.484, 0.071) | 3.6794 | 3.6798 | 4.5479 | 4.5479 |
| (0.081, −0.432, −0.057) | 3.6711 | 3.6713 | 4.5440 | 4.5438 |
| (0.134, 0.495, 0.261) | 3.6422 | 3.6419 | 4.5591 | 4.5590 |
| (0.131, −0.474, 0.222) | 3.6479 | 3.6486 | 4.5575 | 4.5571 |
| (0.101, −0.484, 0.321) | 3.6333 | 3.6313 | 4.5577 | 4.5575 |
| (0.081, −0.432, 0.193) | 3.6558 | 3.6563 | 4.5541 | 4.5534 |
| (−0.491, 0.495, 0.011) | 3.5618 | 3.5618 | 4.5461 | 4.5460 |
| (−0.493, −0.474, −0.028) | 3.5594 | 3.5603 | 4.5464 | 4.5464 |
| (0.476, −0.484, 0.071) | 3.5566 | 3.5573 | 4.5485 | 4.5486 |
| (0.456, −0.432, −0.057) | 3.5608 | 3.5604 | 4.5467 | 4.5467 |

Over all the bands, weighted by how near each level is to its edge, the root mean square miss is 1.0 meV. The series doesn't overshoot the calculated edges.

### Valleys and band edges

A valley is a minimum of a band's distance from the gap. Minima with a barrier of under 15 meV between them count as one valley, which is placed at a point of symmetry if it holds one, and its depth is that of its lowest point. These lie within 0.3 eV of their edge. Copies are those that symmetry makes, less any that are joined in that way, and more copies or bands hold more carriers at the same energy. Each band here holds one electron to a cell, since the two spins are counted apart.

| Carriers | k | Depth (eV) | Copies | Bands |
| --- | --- | --- | --- | --- |
| holes | (0, 0.5, 0) | 0.000 | 1 | 1 |
| holes | (0, 0.5, 0) | 0.111 | 1 | 1 |
| holes | (0, 0.5, 0.5) | 0.120 | 1 | 1 |
| holes | (0, 0.5, 0.5) | 0.188 | 1 | 1 |
| holes | (0.5, 0.5, 0) | 0.243 | 1 | 1 |
| holes | (0.217, 0.5, −0.194) | 0.273 | 2 | 1 |
| electrons | (0, 0, 0.5) | 0.000 | 1 | 1 |
| electrons | (0.217, −0.083, −0.25) | 0.055 | 2 | 1 |
| electrons | (0.15, 0.333, 0.306) | 0.110 | 2 | 1 |
| electrons | (0, 0.5, 0) | 0.236 | 1 | 1 |

The highest valence band is 0.32 eV wide among the calculated points, and the lowest conduction band 0.05 eV.

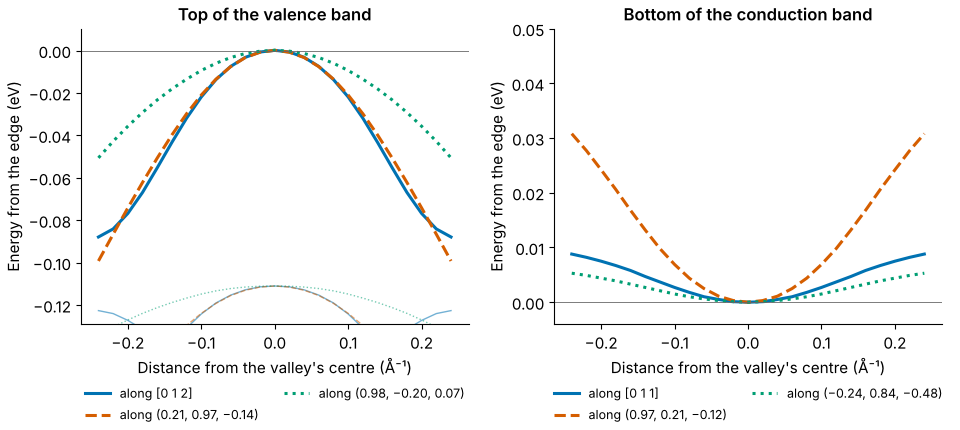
The interpolated bands of SrCoCu3O4 (S108) near each edge, in r²SCAN+U, along the three principal axes of that side's conductivity. Thick lines are the band at the edge, and thin ones any of the next three that come into view. The two panels have their own scales.

The band at the holes' edge, in eV from that edge, through k = (0, 0.5, 0):

| Distance (Å⁻¹) | Along [0 1 2] | Along (0.21, 0.97, −0.14) | Along (0.98, −0.20, 0.07) |
| --- | --- | --- | --- |
| −0.24 | −0.0879 | −0.0992 | −0.0506 |
| −0.22 | −0.0841 | −0.0866 | −0.0428 |
| −0.20 | −0.0768 | −0.0742 | −0.0357 |
| −0.18 | −0.0669 | −0.0622 | −0.0292 |
| −0.16 | −0.0553 | −0.0507 | −0.0233 |
| −0.14 | −0.0433 | −0.0398 | −0.0181 |
| −0.12 | −0.0319 | −0.0298 | −0.0135 |
| −0.10 | −0.0219 | −0.0210 | −0.0094 |
| −0.08 | −0.0137 | −0.0135 | −0.0060 |
| −0.06 | −0.0075 | −0.0076 | −0.0033 |
| −0.04 | −0.0032 | −0.0033 | −0.0014 |
| −0.02 | −0.0007 | −0.0008 | −0.0003 |
| 0.00 | 0.0001 | 0.0001 | 0.0001 |
| 0.02 | −0.0007 | −0.0008 | −0.0003 |
| 0.04 | −0.0032 | −0.0033 | −0.0014 |
| 0.06 | −0.0075 | −0.0076 | −0.0033 |
| 0.08 | −0.0137 | −0.0135 | −0.0060 |
| 0.10 | −0.0219 | −0.0210 | −0.0094 |
| 0.12 | −0.0319 | −0.0298 | −0.0135 |
| 0.14 | −0.0433 | −0.0398 | −0.0181 |
| 0.16 | −0.0553 | −0.0507 | −0.0233 |
| 0.18 | −0.0669 | −0.0622 | −0.0292 |
| 0.20 | −0.0768 | −0.0742 | −0.0357 |
| 0.22 | −0.0841 | −0.0866 | −0.0428 |
| 0.24 | −0.0879 | −0.0992 | −0.0506 |

Its rise is its mean move away from the gap at ±0.04 Å⁻¹, and a parabola has m/mₑ = 3.81 eV Å² × k² over that rise. These masses are the fitted series' at this one point, and the next section's average over all the warm carriers.

| Along | Rise (meV) | Mass (mₑ) |
| --- | --- | --- |
| [0 1 2] | 3.30 | 1.8 |
| (0.21, 0.97, −0.14) | 3.40 | 1.8 |
| (0.98, −0.20, 0.07) | 1.50 | 4.1 |

The band at the electrons' edge, in eV from that edge, through k = (0, 0, 0.5):

| Distance (Å⁻¹) | Along [0 1 1] | Along (0.97, 0.21, −0.12) | Along (−0.24, 0.84, −0.48) |
| --- | --- | --- | --- |
| −0.24 | 0.0088 | 0.0308 | 0.0053 |
| −0.22 | 0.0082 | 0.0277 | 0.0049 |
| −0.20 | 0.0075 | 0.0242 | 0.0044 |
| −0.18 | 0.0067 | 0.0206 | 0.0039 |
| −0.16 | 0.0058 | 0.0168 | 0.0033 |
| −0.14 | 0.0047 | 0.0132 | 0.0027 |
| −0.12 | 0.0037 | 0.0098 | 0.0021 |
| −0.10 | 0.0027 | 0.0069 | 0.0015 |
| −0.08 | 0.0018 | 0.0044 | 0.0010 |
| −0.06 | 0.0010 | 0.0025 | 0.0006 |
| −0.04 | 0.0005 | 0.0011 | 0.0003 |
| −0.02 | 0.0001 | 0.0003 | 0.0001 |
| 0.00 | 0.0000 | 0.0000 | 0.0000 |
| 0.02 | 0.0001 | 0.0003 | 0.0001 |
| 0.04 | 0.0005 | 0.0011 | 0.0003 |
| 0.06 | 0.0010 | 0.0025 | 0.0006 |
| 0.08 | 0.0018 | 0.0044 | 0.0010 |
| 0.10 | 0.0027 | 0.0069 | 0.0015 |
| 0.12 | 0.0037 | 0.0098 | 0.0021 |
| 0.14 | 0.0047 | 0.0132 | 0.0027 |
| 0.16 | 0.0058 | 0.0168 | 0.0033 |
| 0.18 | 0.0067 | 0.0206 | 0.0039 |
| 0.20 | 0.0075 | 0.0242 | 0.0044 |
| 0.22 | 0.0082 | 0.0277 | 0.0049 |
| 0.24 | 0.0088 | 0.0308 | 0.0053 |

Its rises and masses are found in the same way. A rise that is smaller than the fit's miss gives only a rough mass.

| Along | Rise (meV) | Mass (mₑ) |
| --- | --- | --- |
| [0 1 1] | 0.50 | 12 |
| (0.97, 0.21, −0.12) | 1.10 | 5.5 |
| (−0.24, 0.84, −0.48) | 0.30 | 20 |

### Effective masses

The mass that counts for conduction averages over every valley and band that the carriers occupy. With one time τ between collisions, σ = ne²τ/m, so the calculated σ/τ and n give the tensor 1/m without any knowledge of τ.

For holes at 300 K, BoltzTraP2 returned these densities and conductivities, with σ/τ in 10¹⁶ S/(m s):

| Fermi level into the band (eV) | Holes per cm³ | xx | xy | xz | yy | yz | zz |
| --- | --- | --- | --- | --- | --- | --- | --- |
| −0.220 | 1.04×10¹⁶ | 0.0067 | 0.0013 | −0.0005 | 0.0127 | 0.0003 | 0.0142 |
| −0.200 | 2.26×10¹⁶ | 0.0145 | 0.0028 | −0.0010 | 0.0276 | 0.0006 | 0.0309 |
| −0.180 | 4.89×10¹⁶ | 0.0314 | 0.0060 | −0.0023 | 0.0598 | 0.0014 | 0.0669 |
| −0.160 | 1.06×10¹⁷ | 0.0681 | 0.0131 | −0.0049 | 0.1295 | 0.0029 | 0.1449 |
| −0.140 | 2.30×10¹⁷ | 0.1475 | 0.0283 | −0.0106 | 0.2804 | 0.0064 | 0.3138 |
| −0.120 | 4.97×10¹⁷ | 0.3191 | 0.0613 | −0.0229 | 0.6067 | 0.0138 | 0.6788 |
| −0.100 | 1.07×10¹⁸ | 0.6888 | 0.1320 | −0.0493 | 1.3098 | 0.0299 | 1.4651 |
| −0.080 | 2.31×10¹⁸ | 1.4803 | 0.2823 | −0.1056 | 2.8151 | 0.0648 | 3.1473 |
| −0.060 | 4.93×10¹⁸ | 3.1507 | 0.5950 | −0.2227 | 5.9929 | 0.1399 | 6.6934 |
| −0.040 | 1.03×10¹⁹ | 6.5795 | 1.2171 | −0.4565 | 12.5191 | 0.3007 | 13.9515 |
| −0.020 | 2.11×10¹⁹ | 13.2677 | 2.3550 | −0.8890 | 25.2598 | 0.6388 | 28.0168 |
| 0.000 | 4.09×10¹⁹ | 25.2971 | 4.1565 | −1.5998 | 48.2024 | 1.3217 | 52.9413 |
| +0.020 | 7.45×10¹⁹ | 44.7776 | 6.4400 | −2.6232 | 85.4028 | 2.5998 | 92.0382 |

Between those rows, the 1.0×10¹⁷ holes per cm³ of a net doping of 10¹⁷ have this σ/τ, in the same unit:

```
    0.0642     0.0124    -0.0046
    0.0124     0.1221     0.0028
   -0.0046     0.0028     0.1367
```

Dividing by ne²/mₑ = 0.2818, also in that unit, gives 1/m in 1/mₑ:

```
    0.228     0.044    -0.016
    0.044     0.433     0.010
   -0.016     0.010     0.485
```

Its principal masses are 2.1 along [0 1 2], 2.3 along (0.21, 0.97, −0.14) and 4.6 along (0.98, −0.20, 0.07). The conductivity mass of grains side by side is their harmonic mean, 2.62 mₑ. The Fermi level lies 0.162 eV from the edge, inside the gap, where one parabolic band of free electrons would hold 4.85×10¹⁶ per cm³. The density-of-states mass is therefore (1.00×10¹⁷/4.85×10¹⁶)^(2/3) = 1.62 mₑ.

With four different tenths of the k-points left out of the fit, though never the two at the edges, the conductivity mass is 2.609, 2.629, 2.599 and 2.615. Its largest change, 0.018 mₑ, is taken as the error from the sampling.

For electrons at 300 K, BoltzTraP2 returned these densities and conductivities, with σ/τ in 10¹⁶ S/(m s):

| Fermi level into the band (eV) | Electrons per cm³ | xx | xy | xz | yy | yz | zz |
| --- | --- | --- | --- | --- | --- | --- | --- |
| −0.287 | 1.40×10¹⁶ | 0.0014 | 0.0002 | −0.0001 | 0.0009 | 0.0004 | 0.0014 |
| −0.267 | 3.03×10¹⁶ | 0.0031 | 0.0004 | −0.0002 | 0.0019 | 0.0009 | 0.0029 |
| −0.247 | 6.57×10¹⁶ | 0.0067 | 0.0008 | −0.0005 | 0.0041 | 0.0019 | 0.0063 |
| −0.227 | 1.42×10¹⁷ | 0.0144 | 0.0018 | −0.0010 | 0.0089 | 0.0041 | 0.0138 |
| −0.207 | 3.09×10¹⁷ | 0.0313 | 0.0039 | −0.0023 | 0.0193 | 0.0090 | 0.0298 |
| −0.187 | 6.69×10¹⁷ | 0.0678 | 0.0085 | −0.0049 | 0.0419 | 0.0194 | 0.0646 |
| −0.167 | 1.45×10¹⁸ | 0.1468 | 0.0185 | −0.0106 | 0.0908 | 0.0420 | 0.1400 |
| −0.147 | 3.14×10¹⁸ | 0.3177 | 0.0401 | −0.0229 | 0.1964 | 0.0910 | 0.3030 |
| −0.127 | 6.79×10¹⁸ | 0.6863 | 0.0866 | −0.0495 | 0.4245 | 0.1965 | 0.6545 |
| −0.107 | 1.47×10¹⁹ | 1.4771 | 0.1865 | −0.1066 | 0.9139 | 0.4225 | 1.4083 |
| −0.087 | 3.15×10¹⁹ | 3.1533 | 0.3982 | −0.2280 | 1.9526 | 0.9002 | 3.0045 |
| −0.067 | 6.71×10¹⁹ | 6.6171 | 0.8366 | −0.4804 | 4.1052 | 1.8813 | 6.2965 |

Between those rows, the 1.0×10¹⁷ electrons per cm³ of a net doping of 10¹⁷ have this σ/τ, in the same unit:

```
    0.010127     0.001278    -0.000729
    0.001278     0.006261     0.002901
   -0.000729     0.002901     0.009659
```

Dividing by ne²/mₑ = 0.2818, also in that unit, gives 1/m in 1/mₑ:

```
    0.03594     0.00453    -0.00259
    0.00453     0.02222     0.01030
   -0.00259     0.01030     0.03428
```

Its principal masses are 25 along [0 1 1], 27 along (0.97, 0.21, −0.12) and over 30 along (−0.24, 0.84, −0.48). The conductivity mass of grains side by side is their harmonic mean, 32.5 mₑ, which says only that the band is flat and its carriers are localised. The Fermi level lies 0.236 eV from the edge, inside the gap, where one parabolic band of free electrons would hold 2.74×10¹⁵ per cm³. The density-of-states mass is therefore (1.00×10¹⁷/2.74×10¹⁵)^(2/3) = 11.0 mₑ.

With four different tenths of the k-points left out of the fit, though never the two at the edges, the conductivity mass is 32.86, 32.87, 33.09 and 32.79. Its largest change, 0.64 mₑ, is taken as the error from the sampling. BoltzTraP2's four fits and sums, for both carriers, took 21 s on 4 CPUs (AMD EPYC).

Hotter carriers reach further from the edge, where a band is no longer a parabola and other valleys begin:

| Carriers | T (K) | Lightest | Middle | Heaviest | Conductivity mass | Density-of-states mass |
| --- | --- | --- | --- | --- | --- | --- |
| holes | 300 | 2.05 | 2.26 | 4.59 | 2.62 | 1.62 |
| holes | 600 | 3.49 | 3.92 | 7.51 | 4.45 | 2.27 |
| holes | 900 | 5.04 | 6.54 | 12.2 | 6.92 | 2.89 |
| electrons | 300 | 24.9 | 26.9 | over 30 | over 30 | 11.0 |
| electrons | 600 | over 30 | over 30 | over 30 | over 30 | 8.55 |
| electrons | 900 | over 30 | over 30 | over 30 | over 30 | 7.24 |

### The undoped crystal

A band holds carriers as N = 2(m kT/2πħ²)^(3/2) levels at its edge would, with m the density-of-states mass above. Heat then excites nᵢ = √(N_c N_v) exp(−E_g/2kT) of each kind. The gap is 0.847 eV, as these bands have it, and is kept at its value for atoms at rest.

| T (K) | N_c (per cm³) | N_v (per cm³) | E_g/2kT | nᵢ (per cm³) | Fermi level above the valence top (eV) |
| --- | --- | --- | --- | --- | --- |
| 300 | 9.15×10²⁰ | 5.17×10¹⁹ | 16.38 | 1.68×10¹³ | 0.386 |
| 600 | 1.77×10²¹ | 2.42×10²⁰ | 8.19 | 1.82×10¹⁷ | 0.372 |
| 900 | 2.54×10²¹ | 6.41×10²⁰ | 5.46 | 5.44×10¹⁸ | 0.370 |

### The Hall effect

With one kind of carrier alone, a Hall measurement gives n/r in place of the carriers' density n. With one time between collisions, the factor r is 1 for a single parabolic band, and departs from it where bands are warped or where light and heavy carriers conduct together. The sums were taken on a mesh of 77×75×45. For each carrier, S is the sum of v²(−∂f/∂E) along an axis, in 1/mₑ, and A is that of the slopes times the band's curvature in the plane of two axes, in 1/mₑ². For a field along axis 3, r₃ = A₁₂/(S₁S₂), and likewise for the others. None is given where the carriers would have to move along an axis with a mass over 3, since they would hop. A time that changes with energy would raise r. The fit and these sums took 26 s on 16 CPUs (AMD EPYC).

For holes, axes 1, 2 and 3 lie along [0 1 2], (0.21, 0.97, −0.14) and (0.98, −0.20, 0.07).

| T (K) | Per cm³ | S₁ | S₂ | S₃ | A₂₃ | A₁₃ | A₁₂ | r₃ |
| --- | --- | --- | --- | --- | --- | --- | --- | --- |
| 300 | 10¹⁷ | 0.4872 | 0.4416 | 0.2178 | 0.08970 | 0.1058 | 0.2130 | 0.99 |
| 300 | 10¹⁹ | 0.4812 | 0.4368 | 0.2165 | 0.08784 | 0.1037 | 0.2076 | 0.99 |
| 300 | 10²⁰ | 0.4266 | 0.3991 | 0.2051 | 0.07325 | 0.08563 | 0.1630 | 0.96 |
| 600 | 10¹⁷ | 0.2602 | 0.2791 | 0.1355 | 0.03672 | 0.03927 | 0.07389 | 1.02 |
| 600 | 10¹⁹ | 0.2583 | 0.2777 | 0.1348 | 0.03626 | 0.03870 | 0.07269 | 1.02 |
| 600 | 10²⁰ | 0.2421 | 0.2661 | 0.1287 | 0.03252 | 0.03399 | 0.06300 | 0.98 |
| 900 | 10¹⁷ | 0.1561 | 0.1927 | 0.08520 | 0.01680 | 0.01642 | 0.03083 | 1.03 |
| 900 | 10¹⁹ | 0.1555 | 0.1923 | 0.08494 | 0.01668 | 0.01628 | 0.03055 | 1.03 |
| 900 | 10²⁰ | 0.1504 | 0.1882 | 0.08260 | 0.01564 | 0.01505 | 0.02818 | 1.00 |

### Limits

A mass's error bar is its largest change when a tenth of the k-points is left out of the fit. That covers the sampling alone, and not the functional or the model. Along (0.98, −0.20, 0.07) the holes' mass is over 3, so their motion that way would be by hopping, and band transport's values along it aren't to be believed. Any open shell's filling is the one in which the run settled, and wasn't compared with others. No Boltzmann mobility is given. Moments that heat has disordered would scatter the carriers and change their bands, which this calculation leaves out. Whether the crystal can be doped is a question for its defects.

## Thermoelectric transport in SrCoCu3O4 (S108)

The bands are VASP's, in r²SCAN, with a Hubbard U where the polymorph has one.

The values are those of state S108, which stands for the polymorph. The bands, and any rates of scattering, are those of the calculation of the carriers.

### From the bands alone

The Seebeck coefficient S is the mean entropy that a carrier takes with it, over its charge. It depends on how the time between collisions changes with energy, and not on its size, so with few carriers, all of one kind, the bands nearly settle it. Rigid bands are filled to each doping. Two simple models show how much it hangs on the scattering: one time for all carriers, and a rate in proportion to the density of states, as sound waves give. σ/τ is the conductivity for each second of that one time. A mean S is tr(σS)/tr σ, in which each direction counts by its conductivity, so off-diagonal terms can put it outside the three entries shown. The second model's rate can turn the sign of S, which is that model's doing and no prediction. Where heat excites about as many carriers as the doping gives, electrons and holes cancel in S, which then hangs on the gap and on the ratio of their times.

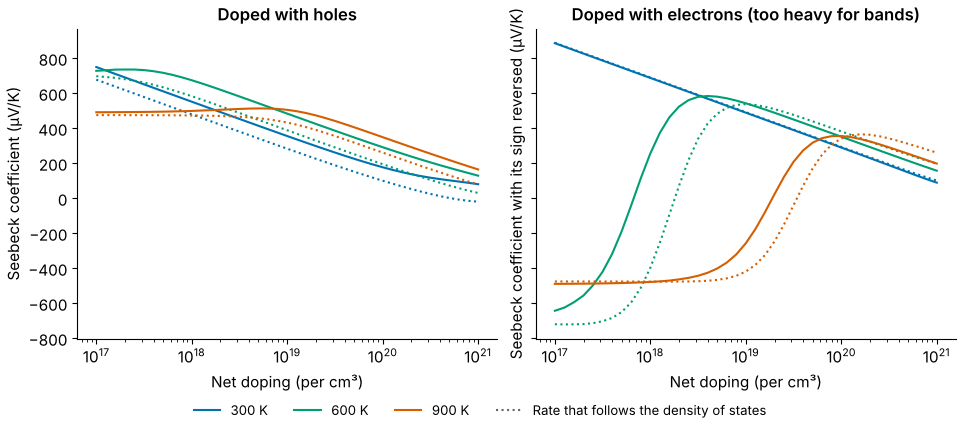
The Seebeck coefficient of SrCoCu3O4 (S108) from its bands alone, for grains side by side. Solid lines give every carrier the same time between collisions, and dotted ones a rate of scattering in proportion to the density of states. Where the carriers are too heavy for bands, the values are only formal.

With holes, BoltzTraP2's sums give the following, with S in μV/K:

| T (K) | Net doping per cm³ | Fermi level into the band (eV) | S xx | S yy | S zz | Mean S | Mean S in the second model | σ/τ (S/(m s)) |
| --- | --- | --- | --- | --- | --- | --- | --- | --- |
| 300 | 10¹⁷ | −0.162 | +757 | +759 | +741 | +750 | +677 | 1.08×10¹⁵ |
| 300 | 3×10¹⁷ | −0.133 | +662 | +664 | +646 | +655 | +583 | 3.23×10¹⁵ |
| 300 | 10¹⁸ | −0.102 | +558 | +561 | +543 | +552 | +479 | 1.08×10¹⁶ |
| 300 | 3×10¹⁸ | −0.073 | +464 | +467 | +448 | +457 | +385 | 3.22×10¹⁶ |
| 300 | 10¹⁹ | −0.041 | +362 | +365 | +346 | +355 | +283 | 1.07×10¹⁷ |
| 300 | 3×10¹⁹ | −0.010 | +273 | +275 | +255 | +265 | +192 | 3.13×10¹⁷ |
| 300 | 10²⁰ | +0.031 | +184 | +188 | +164 | +177 | +100 | 9.68×10¹⁷ |
| 300 | 3×10²⁰ | +0.078 | +123 | +131 | +106 | +119 | +28 | 2.42×10¹⁸ |
| 300 | 10²¹ | +0.140 | +69 | +92 | +72 | +80 | −20 | 5.69×10¹⁸ |
| 600 | 10¹⁷ | −0.358 | +655 | +768 | +728 | +728 | +697 | 1.59×10¹⁵ |
| 600 | 3×10¹⁷ | −0.333 | +699 | +760 | +723 | +733 | +664 | 2.49×10¹⁵ |
| 600 | 10¹⁸ | −0.282 | +664 | +694 | +659 | +674 | +583 | 6.56×10¹⁵ |
| 600 | 3×10¹⁸ | −0.227 | +579 | +604 | +570 | +586 | +491 | 1.91×10¹⁶ |
| 600 | 10¹⁹ | −0.164 | +477 | +502 | +467 | +483 | +388 | 6.30×10¹⁶ |
| 600 | 3×10¹⁹ | −0.107 | +384 | +409 | +374 | +390 | +295 | 1.87×10¹⁷ |
| 600 | 10²⁰ | −0.042 | +284 | +310 | +275 | +292 | +195 | 5.98×10¹⁷ |
| 600 | 3×10²⁰ | +0.022 | +198 | +227 | +192 | +209 | +109 | 1.63×10¹⁸ |
| 600 | 10²¹ | +0.103 | +111 | +148 | +114 | +129 | +30 | 4.25×10¹⁸ |
| 900 | 10¹⁷ | −0.369 | +382 | +533 | +507 | +491 | +475 | 2.44×10¹⁶ |
| 900 | 3×10¹⁷ | −0.368 | +386 | +534 | +508 | +493 | +475 | 2.48×10¹⁶ |
| 900 | 10¹⁸ | −0.363 | +401 | +537 | +511 | +499 | +473 | 2.61×10¹⁶ |
| 900 | 3×10¹⁸ | −0.349 | +435 | +542 | +514 | +510 | +466 | 3.06×10¹⁶ |
| 900 | 10¹⁹ | −0.306 | +471 | +527 | +496 | +505 | +432 | 5.12×10¹⁶ |
| 900 | 3×10¹⁹ | −0.234 | +432 | +463 | +431 | +445 | +360 | 1.25×10¹⁷ |
| 900 | 10²⁰ | −0.142 | +339 | +365 | +333 | +349 | +261 | 3.97×10¹⁷ |
| 900 | 3×10²⁰ | −0.052 | +248 | +275 | +243 | +259 | +170 | 1.12×10¹⁸ |
| 900 | 10²¹ | +0.054 | +153 | +179 | +149 | +164 | +79 | 3.19×10¹⁸ |

With four different tenths of the k-points left out of the fit, the mean S at 300 K and 10¹⁹ holes per cm³ is +355.2, +355.4, +355.3 and +354.7.

With electrons, which are too heavy for band transport, so that these are formal values, BoltzTraP2's sums give the following, with S in μV/K:

| T (K) | Net doping per cm³ | Fermi level into the band (eV) | S xx | S yy | S zz | Mean S | Mean S in the second model | σ/τ (S/(m s)) |
| --- | --- | --- | --- | --- | --- | --- | --- | --- |
| 300 | 10¹⁷ | −0.236 | −888 | −911 | −875 | −886 | −889 | 8.68×10¹³ |
| 300 | 3×10¹⁷ | −0.207 | −793 | −817 | −780 | −791 | −794 | 2.60×10¹⁴ |
| 300 | 10¹⁸ | −0.176 | −689 | −713 | −676 | −688 | −690 | 8.68×10¹⁴ |
| 300 | 3×10¹⁸ | −0.148 | −594 | −618 | −582 | −593 | −596 | 2.60×10¹⁵ |
| 300 | 10¹⁹ | −0.117 | −491 | −514 | −478 | −489 | −492 | 8.65×10¹⁵ |
| 300 | 3×10¹⁹ | −0.088 | −396 | −420 | −383 | −394 | −397 | 2.57×10¹⁶ |
| 300 | 10²⁰ | −0.056 | −292 | −317 | −277 | −290 | −293 | 8.35×10¹⁶ |
| 300 | 3×10²⁰ | −0.025 | −196 | −224 | −178 | −193 | −199 | 2.31×10¹⁷ |
| 300 | 10²¹ | +0.018 | −94 | −134 | −60 | −89 | −101 | 5.72×10¹⁷ |
| 600 | 10¹⁷ | −0.461 | +479 | +716 | +670 | +643 | +720 | 1.00×10¹⁵ |
| 600 | 3×10¹⁷ | −0.436 | +180 | +565 | +510 | +441 | +707 | 7.39×10¹⁴ |
| 600 | 10¹⁸ | −0.385 | −459 | −116 | −144 | −256 | +397 | 7.22×10¹⁴ |
| 600 | 3×10¹⁸ | −0.330 | −616 | −571 | −523 | −576 | −313 | 1.58×10¹⁵ |
| 600 | 10¹⁹ | −0.268 | −549 | −577 | −509 | −543 | −538 | 5.01×10¹⁵ |
| 600 | 3×10¹⁹ | −0.210 | −458 | −492 | −422 | −454 | −480 | 1.49×10¹⁶ |
| 600 | 10²⁰ | −0.147 | −355 | −390 | −319 | −352 | −382 | 4.90×10¹⁶ |
| 600 | 3×10²⁰ | −0.087 | −261 | −296 | −223 | −258 | −290 | 1.41×10¹⁷ |
| 600 | 10²¹ | −0.013 | −161 | −196 | −115 | −158 | −198 | 4.08×10¹⁷ |
| 900 | 10¹⁷ | −0.476 | +377 | +531 | +506 | +489 | +476 | 2.40×10¹⁶ |
| 900 | 3×10¹⁷ | −0.475 | +372 | +530 | +505 | +487 | +476 | 2.37×10¹⁶ |
| 900 | 10¹⁸ | −0.470 | +353 | +524 | +500 | +478 | +476 | 2.25×10¹⁶ |
| 900 | 3×10¹⁸ | −0.456 | +291 | +502 | +481 | +446 | +475 | 1.96×10¹⁶ |
| 900 | 10¹⁹ | −0.413 | +23 | +349 | +344 | +258 | +419 | 1.45×10¹⁶ |
| 900 | 3×10¹⁹ | −0.341 | −339 | −114 | −78 | −190 | +66 | 1.58×10¹⁶ |
| 900 | 10²⁰ | −0.249 | −386 | −363 | −300 | −356 | −342 | 3.96×10¹⁶ |
| 900 | 3×10²⁰ | −0.161 | −309 | −317 | −249 | −295 | −345 | 1.13×10¹⁷ |
| 900 | 10²¹ | −0.055 | −212 | −218 | −150 | −198 | −261 | 3.45×10¹⁷ |

With four different tenths of the k-points left out of the fit, the mean S at 300 K and 10¹⁹ electrons per cm³ is −488.3, −488.4, −488.2 and −489.0.

### Limits

The error bar on a Seebeck coefficient from the bands alone is its largest change when a tenth of the k-points is left out of the fit. That covers the sampling alone, and not the functional or the model. Along (0.98, −0.20, 0.07) the holes' mass is over 3, so their motion that way would be by hopping, and band transport's values along it aren't to be believed. U − J is 4 eV on Co d, as fixed by matching half of HSE06's gap in this compound. The moments were started parallel, as in the lowest of the calculated orders, though those were compared in another arrangement of the atoms, and the cell ended with 16.0 μB. That state is kept at every temperature. That parts the two spins' edges by 111 meV for holes and 770 meV for electrons. Once heat disorders the moments both spins would count alike, which can double a band's effective density of states and add up to (k/e) ln 2 to the size of its Seebeck coefficient. Any open shell's filling is the one in which the run settled, and wasn't compared with others. No power factor is given. Moments that heat has disordered would scatter the carriers and change their bands, which this calculation leaves out. The electrons are so heavy that they may hop, and the Seebeck coefficient of a band then doesn't apply. The bands are taken as rigid, and as they are at 0 K. Whether the crystal can be doped so far, or survives these temperatures, isn't decided here.

## The gap against temperature of SrCoCu3O4 in polymorph S108

Structure: S108 (P1), 36 atoms
Spins: parallel (Co↑, Co↑, Co↑, Co↑), held fully ordered at every temperature; U − J: Co 4 eV, from the calculation of the Hubbard U

Atoms move even at 0 K, and that moves the band edges. The shift is found here by freezing the motion. In a supercell every phonon is given its root mean square amplitude at a temperature, with a random sign, and DFT gives the levels of that one arrangement. Each pattern of signs is calculated forward and reversed, which cancels every term that is odd in the displacements, and several patterns show how much is left of the cross terms between modes. The same signs serve at every temperature. Freezing the atoms is sound between levels that lie far more than a phonon's energy apart, and is rough for closer ones.

The levels are from VASP with r²SCAN+rVV10+U at a cutoff of 500 eV. The density is summed at the one wave vector (¼, ¼, ¼) of the supercell, which can split degenerate levels a little, and the wave vectors of the band edges are added with no weight. The weighted point alone sets the Fermi level, so the occupations that VASP prints at the others mean nothing, and the edges are found by counting bands. Only differences from the same supercell at rest are used. A single edge's shift is measured from the cell's mean electrostatic potential, and only the gap's is free of that reference.

### The magnetic state

The crystal's own cell was first run in r²SCAN+rVV10+U with its moment free, at 600 eV and on a 4×4×2 mesh. VASP's last line, and its levels at the edges, were:

```
   1 F= -.38958356E+03 E0= -.38958356E+03  d E =-.452145E-50  mag=    16.0000
 spin component 2
 k-point     8 :       0.0000    0.5000    0.0000
  band No.  band energies     occupation
    159       3.5187      1.00000
    160       3.6629      1.00000
    161       4.5216      0.00000
    162       4.5978      0.00000
 spin component 2
 k-point    11 :       0.0000    0.0000    0.5000
  band No.  band energies     occupation
    159       3.3380      1.00000
    160       3.3948      1.00000
    161       4.5190      0.00000
    162       4.5943      0.00000
```

The moments within the atoms' spheres, in μB, are +2.85 on Co, +2.85 on Co, +2.85 on Co and +2.84 on Co, and the gap is 0.856 eV. Every supercell is held at this cell's net moment, 16 μB for each cell in it, and takes these edges' wave vectors. The supercells' energies can't be compared with this one, as their cutoff and wave vectors differ.

### The supercells and their phonons

A displaced supercell samples only the phonons whose waves fit it, so it should be wide in every direction. Among the multiples of the cell of its size, the roundest was taken, and a smaller one to show how much the size matters.

| Supercell | Atoms | Rows, in the cell's vectors | Lengths (Å) | Volume (Å³) |
| --- | --- | --- | --- | --- |
| Main | 72 | 1 −1 0; 1 1 0; 0 0 1 | 8.90, 8.96, 12.85 | 1024 |
| Small | 36 | 1 0 0; 0 1 0; 0 0 1 | 6.21, 6.41, 12.85 | 512 |

The phonons come from PET-MAD, a potential learned from r²SCAN, which is the one meant here unless another is named, by displacements of 0.02 Å at DFT's lattice. Its atoms were first relaxed, and moved by at most 0.387 Å. The modes are then laid on DFT's own positions. All of that took 101 s of wall time on 16 virtual x86-64 CPUs (AMD EPYC), loading included. The main supercell has 213 modes besides the translations, all real. Their frequencies in THz are:

```
0.93 1.09 1.17 1.24 1.35 1.46 1.48 1.55 1.57 1.64 1.66 1.78 1.81 1.90 1.94 1.94
2.02 2.03 2.06 2.13 2.25 2.26 2.33 2.38 2.41 2.44 2.46 2.50 2.59 2.59 2.65 2.70
2.71 2.75 2.76 2.79 2.84 2.89 2.94 2.97 3.01 3.03 3.08 3.12 3.16 3.17 3.17 3.23
3.24 3.27 3.31 3.35 3.35 3.37 3.44 3.46 3.47 3.50 3.55 3.57 3.57 3.58 3.62 3.68
3.71 3.73 3.74 3.79 3.81 3.84 3.90 3.94 3.95 3.98 4.02 4.08 4.10 4.22 4.23 4.26
4.29 4.35 4.43 4.46 4.54 4.59 4.70 4.81 4.86 4.93 5.01 5.05 5.07 5.22 5.26 5.32
5.34 5.49 5.61 5.62 5.67 5.74 5.86 5.87 6.04 6.11 6.22 6.33 6.35 6.46 6.56 6.59
6.62 6.67 6.68 6.93 7.05 7.08 7.24 7.28 7.34 7.67 7.70 7.92 7.99 8.10 8.21 8.44
8.64 9.07 9.21 9.33 9.36 10.33 10.52 10.60 10.66 10.75 10.83 11.07 11.07 11.47 11.66 11.84
12.05 12.07 12.38 12.43 12.47 12.55 12.61 12.69 12.73 12.75 12.79 13.79 13.81 13.99 14.12 14.13
14.17 14.32 14.32 14.38 14.45 14.93 15.00 15.09 15.14 15.50 15.73 15.74 15.97 16.05 16.09 16.73
16.84 17.05 17.18 17.22 17.32 17.49 17.55 17.66 17.68 17.77 17.83 18.06 18.22 18.28 18.39 18.42
18.45 18.60 18.61 18.64 18.83 18.83 18.89 19.08 19.27 19.30 19.39 19.49 19.62 19.64 19.71 19.73
19.87 19.88 19.98 21.51 21.54
```

A mode of angular frequency ω has the mean square amplitude σ² = (ħ/2ω) coth(ħω/2kT), in coordinates weighted by the square root of the mass. Summed over the modes, that gives each element's root mean square displacement along one axis, in pm:

| T (K) | O | Co | Cu | Sr |
| --- | --- | --- | --- | --- |
| 0 | 6.0 | 4.1 | 5.0 | 4.3 |
| 75 | 6.7 | 4.9 | 6.3 | 5.5 |
| 150 | 8.0 | 6.2 | 8.3 | 7.3 |
| 300 | 10.4 | 8.5 | 11.5 | 10.1 |
| 600 | 14.4 | 11.8 | 16.2 | 14.2 |

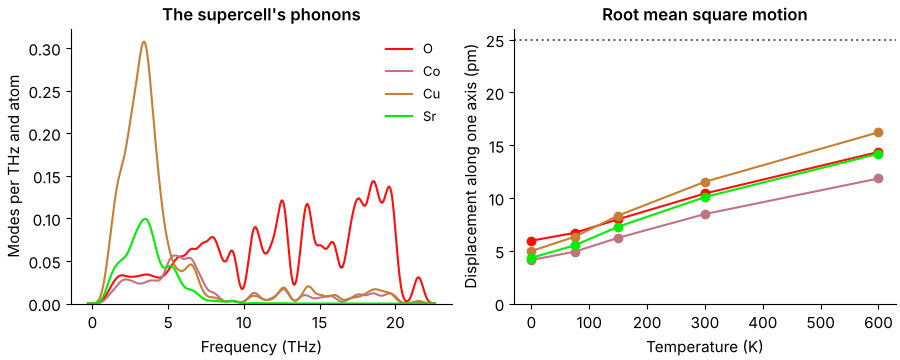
The phonons from which the supercell of 72 atoms is displaced, divided among the elements by their shares of each mode's kinetic energy (left), and each element's harmonic motion (right). Temperatures at which any element passes the dotted line aren't used.

Harmonic motion is taken as a guide only up to 25 pm, and the supercells are displaced as at 0, 300 and 600 K.

### The main supercell, of 72 atoms

At rest its 672 electrons fill 352 and 320 bands in the two spins. VASP's settings, its cycles and its levels round the gap were:

```
ENCUT = 500
EDIFF = 2.16e-05
NBANDS = 417
ISMEAR = 0
SIGMA = 0.02
ISPIN = 2
NUPDOWN = 32
LDAU = True
LDAUL = -1 2 -1 -1
LDAUU = 0 4 0 0
METAGGA = R2SCAN
LUSE_VDW = True
BPARAM = 11.95
CPARAM = 0.0093
ISYM = -1
```

```
       N       E                     dE             d eps       ncg     rms          rms(c)
DAV:   1     0.149214702815E+05    0.14921E+05   -0.27176E+05  7030   0.249E+03
DAV:   2     0.308942492204E+04   -0.11832E+05   -0.10923E+05  7410   0.952E+02
DAV:   3    -0.252855885010E+03   -0.33423E+04   -0.31051E+04  9720   0.585E+02
DAV:   4    -0.915783070901E+03   -0.66293E+03   -0.59050E+03 10010   0.340E+02
DAV:   5    -0.108138731711E+04   -0.16560E+03   -0.14808E+03  9990   0.246E+02
DAV:   6    -0.112626701510E+04   -0.44880E+02   -0.42408E+02 10040   0.122E+02    0.129E+02
DAV:   7    -0.769712100211E+03    0.35655E+03   -0.56116E+02  9080   0.310E+02    0.712E+01
DAV:   8    -0.773834582092E+03   -0.41225E+01   -0.17204E+02 10060   0.872E+01    0.505E+01
DAV:   9    -0.776680274003E+03   -0.28457E+01   -0.38956E+01  9570   0.977E+01    0.414E+01
DAV:  10    -0.775587505921E+03    0.10928E+01   -0.17338E+01  9610   0.596E+01    0.249E+01
DAV:  11    -0.777435929652E+03   -0.18484E+01   -0.10199E+01  9960   0.387E+01    0.140E+01
DAV:  12    -0.778248545742E+03   -0.81262E+00   -0.39208E+00  9900   0.223E+01    0.877E+00
DAV:  13    -0.778647401194E+03   -0.39886E+00   -0.16556E+00  9960   0.125E+01    0.484E+00
DAV:  14    -0.778838597649E+03   -0.19120E+00   -0.72340E-01  9880   0.893E+00    0.222E+00
DAV:  15    -0.778898897245E+03   -0.60300E-01   -0.22348E-01 10030   0.414E+00    0.130E+00
DAV:  16    -0.778913263172E+03   -0.14366E-01   -0.63301E-02  9960   0.201E+00    0.119E+00
DAV:  17    -0.778925499115E+03   -0.12236E-01   -0.21392E-02  9930   0.131E+00    0.981E-01
DAV:  18    -0.778949111748E+03   -0.23613E-01   -0.20137E-02  9810   0.244E+00    0.466E-01
DAV:  19    -0.778954747821E+03   -0.56361E-02   -0.87419E-03  9990   0.107E+00    0.336E-01
DAV:  20    -0.778957194252E+03   -0.24464E-02   -0.32218E-03  9720   0.685E-01    0.291E-01
DAV:  21    -0.778960376683E+03   -0.31824E-02   -0.16005E-03  9040   0.645E-01    0.238E-01
DAV:  22    -0.778963351224E+03   -0.29745E-02   -0.15212E-03  8910   0.731E-01    0.186E-01
DAV:  23    -0.778965739526E+03   -0.23883E-02   -0.18088E-03  8520   0.765E-01    0.151E-01
DAV:  24    -0.778967157109E+03   -0.14176E-02   -0.11280E-03  8520   0.544E-01    0.129E-01
DAV:  25    -0.778968233779E+03   -0.10767E-02   -0.47523E-04  6980   0.491E-01    0.112E-01
DAV:  26    -0.778969226646E+03   -0.99287E-03   -0.83857E-04  7800   0.501E-01    0.960E-02
DAV:  27    -0.778969978051E+03   -0.75140E-03   -0.89635E-04  7240   0.411E-01    0.844E-02
DAV:  28    -0.778970752754E+03   -0.77470E-03   -0.44008E-04  6310   0.544E-01    0.740E-02
DAV:  29    -0.778971384874E+03   -0.63212E-03   -0.94858E-04  7620   0.496E-01    0.675E-02
DAV:  30    -0.778971834900E+03   -0.45003E-03   -0.57129E-04  6570   0.389E-01    0.567E-02
DAV:  31    -0.778972251794E+03   -0.41689E-03   -0.50898E-04  6280   0.570E-01    0.517E-02
DAV:  32    -0.778972578502E+03   -0.32671E-03   -0.11987E-03  7440   0.259E-01    0.449E-02
DAV:  33    -0.778972704532E+03   -0.12603E-03   -0.18256E-04  5220   0.156E-01    0.400E-02
DAV:  34    -0.778972814365E+03   -0.10983E-03   -0.30164E-05  3960   0.159E-01    0.346E-02
DAV:  35    -0.778972968334E+03   -0.15397E-03   -0.22072E-04  4820   0.334E-01    0.350E-02
DAV:  36    -0.778973099318E+03   -0.13098E-03   -0.33215E-04  5530   0.363E-01    0.313E-02
DAV:  37    -0.778973247435E+03   -0.14812E-03   -0.56958E-04  6090   0.167E-01    0.252E-02
DAV:  38    -0.778973317305E+03   -0.69870E-04   -0.31644E-04  4970   0.112E-01    0.243E-02
DAV:  39    -0.778973337417E+03   -0.20112E-04   -0.49650E-05  4350   0.578E-02
   1 F= -.77897334E+03 E0= -.77897334E+03  d E =-.508367E-19  mag=    31.9999
```

```
 spin component 2
 k-point     2 :      -0.5000   -0.5000    0.0000
  band No.  band energies     occupation
    315       3.1634      1.00000
    316       3.2440      1.00000
    317       3.3596      1.00000
    318       3.3655      1.00000
    319       3.5242      1.00000
    320       3.6671      0.99735
    321       4.5057      0.00000
    322       4.5540      0.00000
    323       4.5960      0.00000
    324       4.6150      0.00000
    325       4.6697      0.00000
    326       4.6950      0.00000
 spin component 2
 k-point     3 :       0.0000    0.0000   -0.5000
  band No.  band energies     occupation
    315       3.2657      1.00000
    316       3.3188      1.00000
    317       3.3444      1.00000
    318       3.4012      1.00000
    319       3.4013      1.00000
    320       3.4547      1.00000
    321       4.4995      0.00000
    322       4.5574      0.00000
    323       4.5877      0.00000
    324       4.6286      0.00000
    325       4.6394      0.00000
    326       4.6884      0.00000
```
The first 8 conduction levels, from the gap outwards: 4.4995 4.5574 4.5877 4.6286 4.6394 4.6884 4.7281 4.7543

In the supercell's zone the valence edge lies at (−0.5, −0.5, 0) in spin 2, and the conduction edge at (0, 0, −0.5) in spin 2. The gap at rest is 4.4995 − 3.6671 = 0.8324 eV, the energy is −778.9733 eV, and the root mean square force 0.051 eV/Å.

Vibrations mix levels that are closer than a phonon's energy, which here reaches 89 meV. So each edge is followed as the mean of a group of levels, cut off at the widest spacing that starts within 89 meV of the edge and ends beyond 35 meV. That is one level for the valence edge, at 3.6671 eV, and one level for the conduction edge, at 4.4995 eV. Their separation at rest is 0.8324 eV, and its change is taken as the gap's shift.

#### Main supercell at 0 K

Pattern 1, forward: 49 cycles, energy −776.9332 eV, root mean square force 0.625 eV/Å.

```
 spin component 2
 k-point     2 :      -0.5000   -0.5000    0.0000
  band No.  band energies     occupation
    315       3.1738      1.00000
    316       3.2450      1.00000
    317       3.2951      1.00000
    318       3.3253      1.00000
    319       3.4440      1.00000
    320       3.6105      0.00313
    321       3.6311      0.00001
    322       4.3382      0.00000
    323       4.4037      0.00000
    324       4.4362      0.00000
    325       4.5345      0.00000
    326       4.5478      0.00000
 spin component 2
 k-point     3 :       0.0000    0.0000   -0.5000
  band No.  band energies     occupation
    315       3.2066      1.00000
    316       3.2582      1.00000
    317       3.2747      1.00000
    318       3.3812      1.00000
    319       3.3959      1.00000
    320       3.4572      1.00000
    321       3.6022      0.01594
    322       4.3278      0.00000
    323       4.4026      0.00000
    324       4.4329      0.00000
    325       4.4820      0.00000
    326       4.5286      0.00000
```
The first 8 conduction levels, from the gap outwards: 3.6022 4.3278 4.4026 4.4329 4.4820 4.5286 4.6099 4.6780

Pattern 1, reversed: 35 cycles, energy −776.8397 eV, root mean square force 0.705 eV/Å.

```
 spin component 2
 k-point     2 :      -0.5000   -0.5000    0.0000
  band No.  band energies     occupation
    315       3.1809      1.00000
    316       3.2678      1.00000
    317       3.3668      1.00000
    318       3.3966      1.00000
    319       3.4844      1.00000
    320       3.7090      0.99995
    321       4.5903      0.00000
    322       4.6042      0.00000
    323       4.6745      0.00000
    324       4.7152      0.00000
    325       4.7838      0.00000
    326       4.8292      0.00000
 spin component 2
 k-point     3 :       0.0000    0.0000   -0.5000
  band No.  band energies     occupation
    315       3.2723      1.00000
    316       3.3085      1.00000
    317       3.3363      1.00000
    318       3.3760      1.00000
    319       3.4352      1.00000
    320       3.5460      1.00000
    321       4.5765      0.00000
    322       4.6298      0.00000
    323       4.6680      0.00000
    324       4.6930      0.00000
    325       4.7862      0.00000
    326       4.8294      0.00000
```
The first 8 conduction levels, from the gap outwards: 4.5765 4.6298 4.6680 4.6930 4.7862 4.8294 4.8539 4.9292

Pattern 2, forward: 45 cycles, energy −777.0171 eV, root mean square force 0.640 eV/Å.

```
 spin component 2
 k-point     2 :      -0.5000   -0.5000    0.0000
  band No.  band energies     occupation
    315       3.1882      1.00000
    316       3.2089      1.00000
    317       3.3731      1.00000
    318       3.3878      1.00000
    319       3.4778      1.00000
    320       3.4998      0.99999
    321       3.6748      0.00000
    322       4.1970      0.00000
    323       4.3629      0.00000
    324       4.4295      0.00000
    325       4.5361      0.00000
    326       4.6387      0.00000
 spin component 2
 k-point     3 :       0.0000    0.0000   -0.5000
  band No.  band energies     occupation
    315       3.2504      1.00000
    316       3.3163      1.00000
    317       3.3670      1.00000
    318       3.3933      1.00000
    319       3.4208      1.00000
    320       3.4582      1.00000
    321       3.5280      0.98954
    322       4.2252      0.00000
    323       4.3511      0.00000
    324       4.4201      0.00000
    325       4.5295      0.00000
    326       4.6670      0.00000
```
The first 8 conduction levels, from the gap outwards: 3.5280 4.2252 4.3511 4.4201 4.5295 4.6670 4.6940 4.7582

Pattern 2, reversed: 52 cycles, energy −777.0633 eV, root mean square force 0.656 eV/Å.

```
 spin component 2
 k-point     2 :      -0.5000   -0.5000    0.0000
  band No.  band energies     occupation
    315       3.1958      1.00000
    316       3.2901      1.00000
    317       3.3169      1.00000
    318       3.3834      1.00000
    319       3.4435      1.00000
    320       3.7006      0.99149
    321       4.4193      0.00000
    322       4.5112      0.00000
    323       4.6024      0.00000
    324       4.6478      0.00000
    325       4.6844      0.00000
    326       4.7729      0.00000
 spin component 2
 k-point     3 :       0.0000    0.0000   -0.5000
  band No.  band energies     occupation
    315       3.2240      1.00000
    316       3.2388      1.00000
    317       3.2987      1.00000
    318       3.3632      1.00000
    319       3.4279      1.00000
    320       3.5562      1.00000
    321       4.4064      0.00000
    322       4.5406      0.00000
    323       4.6066      0.00000
    324       4.6673      0.00000
    325       4.6888      0.00000
    326       4.7599      0.00000
```
The first 8 conduction levels, from the gap outwards: 4.4064 4.5406 4.6066 4.6673 4.6888 4.7599 4.8244 4.8620

Pattern 3, forward: 43 cycles, energy −776.8530 eV, root mean square force 0.689 eV/Å.

```
 spin component 2
 k-point     2 :      -0.5000   -0.5000    0.0000
  band No.  band energies     occupation
    315       3.1522      1.00000
    316       3.2112      1.00000
    317       3.3081      1.00000
    318       3.3732      1.00000
    319       3.5024      1.00000
    320       3.6575      0.99076
    321       4.2526      0.00000
    322       4.5114      0.00000
    323       4.6189      0.00000
    324       4.6329      0.00000
    325       4.6877      0.00000
    326       4.7495      0.00000
 spin component 2
 k-point     3 :       0.0000    0.0000   -0.5000
  band No.  band energies     occupation
    315       3.2290      1.00000
    316       3.2945      1.00000
    317       3.3132      1.00000
    318       3.3522      1.00000
    319       3.4218      1.00000
    320       3.4642      1.00000
    321       4.2280      0.00000
    322       4.5158      0.00000
    323       4.5648      0.00000
    324       4.6713      0.00000
    325       4.7291      0.00000
    326       4.7444      0.00000
```
The first 8 conduction levels, from the gap outwards: 4.2280 4.5158 4.5648 4.6713 4.7291 4.7444 4.8013 4.8585

Pattern 3, reversed: 57 cycles, energy −776.9645 eV, root mean square force 0.619 eV/Å.

```
 spin component 2
 k-point     2 :      -0.5000   -0.5000    0.0000
  band No.  band energies     occupation
    315       3.2046      1.00000
    316       3.2614      1.00000
    317       3.3677      1.00000
    318       3.4018      1.00000
    319       3.5207      1.00000
    320       3.6533      1.00000
    321       4.0054      0.00000
    322       4.4752      0.00000
    323       4.5023      0.00000
    324       4.5763      0.00000
    325       4.6194      0.00000
    326       4.6551      0.00000
 spin component 2
 k-point     3 :       0.0000    0.0000   -0.5000
  band No.  band energies     occupation
    315       3.2911      1.00000
    316       3.3230      1.00000
    317       3.3704      1.00000
    318       3.4032      1.00000
    319       3.4225      1.00000
    320       3.4759      1.00000
    321       3.9700      0.00000
    322       4.4724      0.00000
    323       4.5300      0.00000
    324       4.5696      0.00000
    325       4.6023      0.00000
    326       4.6457      0.00000
```
The first 8 conduction levels, from the gap outwards: 3.9700 4.4724 4.5300 4.5696 4.6023 4.6457 4.6978 4.7670

| Pattern | Separation, forward (eV) | Reversed (eV) | Their mean (eV) | Less that at rest (meV) | Valence edge's shift (meV) | Conduction edge's shift (meV) |
| --- | --- | --- | --- | --- | --- | --- |
| 1 | −0.0083 | 0.8675 | 0.4296 | −402.8 | −7.4 | −410.2 |
| 2 | 0.0282 | 0.7058 | 0.3670 | −465.4 | −66.9 | −532.3 |
| 3 | 0.5705 | 0.3167 | 0.4436 | −388.8 | −11.7 | −400.5 |

The mean shift of the gap is −419.0 meV, with a standard error of 23.5 meV over the 3 patterns.

#### Main supercell at 300 K

Pattern 1, forward: 68 cycles, energy −775.0897 eV, root mean square force 0.753 eV/Å.

```
 spin component 2
 k-point     2 :      -0.5000   -0.5000    0.0000
  band No.  band energies     occupation
    315       3.2454      1.00000
    316       3.2624      1.00000
    317       3.3352      1.00000
    318       3.4105      1.00000
    319       3.5106      1.00000
    320       3.6323      0.99997
    321       3.8736      0.00000
    322       4.3047      0.00000
    323       4.3223      0.00000
    324       4.3814      0.00000
    325       4.4620      0.00000
    326       4.5148      0.00000
 spin component 2
 k-point     3 :       0.0000    0.0000   -0.5000
  band No.  band energies     occupation
    315       3.2629      1.00000
    316       3.3010      1.00000
    317       3.3575      1.00000
    318       3.3938      1.00000
    319       3.4245      1.00000
    320       3.4906      1.00000
    321       3.8441      0.00000
    322       4.2555      0.00000
    323       4.2977      0.00000
    324       4.3835      0.00000
    325       4.4078      0.00000
    326       4.5021      0.00000
```
The first 8 conduction levels, from the gap outwards: 3.8441 4.2555 4.2977 4.3835 4.4078 4.5021 4.6095 4.6546

Pattern 1, reversed: 47 cycles, energy −775.2688 eV, root mean square force 0.799 eV/Å.

```
 spin component 2
 k-point     2 :      -0.5000   -0.5000    0.0000
  band No.  band energies     occupation
    315       3.1933      1.00000
    316       3.2671      1.00000
    317       3.3443      1.00000
    318       3.4173      1.00000
    319       3.4658      1.00000
    320       3.7006      1.00000
    321       4.5715      0.00000
    322       4.6235      0.00000
    323       4.6700      0.00000
    324       4.7190      0.00000
    325       4.7740      0.00000
    326       4.8144      0.00000
 spin component 2
 k-point     3 :       0.0000    0.0000   -0.5000
  band No.  band energies     occupation
    315       3.2466      1.00000
    316       3.3204      1.00000
    317       3.3301      1.00000
    318       3.3653      1.00000
    319       3.4550      1.00000
    320       3.5570      1.00000
    321       4.5097      0.00000
    322       4.6398      0.00000
    323       4.6719      0.00000
    324       4.6991      0.00000
    325       4.7734      0.00000
    326       4.8166      0.00000
```
The first 8 conduction levels, from the gap outwards: 4.5097 4.6398 4.6719 4.6991 4.7734 4.8166 4.8457 4.9157

Pattern 2, forward: 39 cycles, energy −775.4562 eV, root mean square force 0.736 eV/Å.

```
 spin component 2
 k-point     2 :      -0.5000   -0.5000    0.0000
  band No.  band energies     occupation
    315       3.1923      1.00000
    316       3.2440      1.00000
    317       3.3603      1.00000
    318       3.3876      1.00000
    319       3.4542      1.00000
    320       3.4778      0.99999
    321       3.6670      0.00000
    322       4.0902      0.00000
    323       4.2077      0.00000
    324       4.3527      0.00000
    325       4.4579      0.00000
    326       4.5540      0.00000
 spin component 2
 k-point     3 :       0.0000    0.0000   -0.5000
  band No.  band energies     occupation
    315       3.2495      1.00000
    316       3.3070      1.00000
    317       3.3832      1.00000
    318       3.3952      1.00000
    319       3.4396      1.00000
    320       3.4405      1.00000
    321       3.4912      0.99967
    322       4.1198      0.00000
    323       4.2095      0.00000
    324       4.3769      0.00000
    325       4.4091      0.00000
    326       4.5768      0.00000
```
The first 8 conduction levels, from the gap outwards: 3.4912 4.1198 4.2095 4.3769 4.4091 4.5768 4.7030 4.7869

Pattern 2, reversed: 49 cycles, energy −775.3930 eV, root mean square force 0.754 eV/Å.

```
 spin component 2
 k-point     2 :      -0.5000   -0.5000    0.0000
  band No.  band energies     occupation
    315       3.1906      1.00000
    316       3.2818      1.00000
    317       3.3098      1.00000
    318       3.3778      1.00000
    319       3.4032      1.00000
    320       3.7026      1.00000
    321       4.2104      0.00000
    322       4.4428      0.00000
    323       4.5404      0.00000
    324       4.5965      0.00000
    325       4.6328      0.00000
    326       4.7643      0.00000
 spin component 2
 k-point     3 :       0.0000    0.0000   -0.5000
  band No.  band energies     occupation
    315       3.2147      1.00000
    316       3.2319      1.00000
    317       3.2688      1.00000
    318       3.3501      1.00000
    319       3.4548      1.00000
    320       3.5726      1.00000
    321       4.1990      0.00000
    322       4.4449      0.00000
    323       4.5473      0.00000
    324       4.6190      0.00000
    325       4.6674      0.00000
    326       4.7413      0.00000
```
The first 8 conduction levels, from the gap outwards: 4.1990 4.4449 4.5473 4.6190 4.6674 4.7413 4.8014 4.8363

Pattern 3, forward: 48 cycles, energy −775.0937 eV, root mean square force 0.784 eV/Å.

```
 spin component 2
 k-point     2 :      -0.5000   -0.5000    0.0000
  band No.  band energies     occupation
    315       3.1523      1.00000
    316       3.2191      1.00000
    317       3.3137      1.00000
    318       3.3871      1.00000
    319       3.4656      1.00000
    320       3.6755      0.99994
    321       4.1339      0.00000
    322       4.3719      0.00000
    323       4.6015      0.00000
    324       4.6801      0.00000
    325       4.6866      0.00000
    326       4.7621      0.00000
 spin component 2
 k-point     3 :       0.0000    0.0000   -0.5000
  band No.  band energies     occupation
    315       3.1972      1.00000
    316       3.2714      1.00000
    317       3.3065      1.00000
    318       3.3408      1.00000
    319       3.3890      1.00000
    320       3.5161      1.00000
    321       4.1104      0.00000
    322       4.3739      0.00000
    323       4.5487      0.00000
    324       4.6725      0.00000
    325       4.7604      0.00000
    326       4.7798      0.00000
```
The first 8 conduction levels, from the gap outwards: 4.1104 4.3739 4.5487 4.6725 4.7604 4.7798 4.8223 4.8740

Pattern 3, reversed: 60 cycles, energy −775.2385 eV, root mean square force 0.709 eV/Å.

```
 spin component 2
 k-point     2 :      -0.5000   -0.5000    0.0000
  band No.  band energies     occupation
    315       3.2528      1.00000
    316       3.2940      1.00000
    317       3.3802      1.00000
    318       3.4078      1.00000
    319       3.4651      1.00000
    320       3.6451      1.00000
    321       3.9888      0.00000
    322       4.3402      0.00000
    323       4.3900      0.00000
    324       4.4589      0.00000
    325       4.5275      0.00000
    326       4.6513      0.00000
 spin component 2
 k-point     3 :       0.0000    0.0000   -0.5000
  band No.  band energies     occupation
    315       3.3089      1.00000
    316       3.3581      1.00000
    317       3.3693      1.00000
    318       3.3887      1.00000
    319       3.4183      1.00000
    320       3.5131      1.00000
    321       3.9565      0.00000
    322       4.3223      0.00000
    323       4.3640      0.00000
    324       4.4782      0.00000
    325       4.5422      0.00000
    326       4.6344      0.00000
```
The first 8 conduction levels, from the gap outwards: 3.9565 4.3223 4.3640 4.4782 4.5422 4.6344 4.6988 4.8104

| Pattern | Separation, forward (eV) | Reversed (eV) | Their mean (eV) | Less that at rest (meV) | Valence edge's shift (meV) | Conduction edge's shift (meV) |
| --- | --- | --- | --- | --- | --- | --- |
| 1 | 0.2118 | 0.8091 | 0.5104 | −322.0 | −0.6 | −322.6 |
| 2 | 0.0134 | 0.4964 | 0.2549 | −577.5 | −76.9 | −654.4 |
| 3 | 0.4349 | 0.3114 | 0.3732 | −459.2 | −6.8 | −466.1 |

The mean shift of the gap is −452.9 meV, with a standard error of 73.8 meV over the 3 patterns.

#### Main supercell at 600 K

Pattern 1, forward: 77 cycles, energy −771.9774 eV, root mean square force 1.003 eV/Å.

```
 spin component 2
 k-point     2 :      -0.5000   -0.5000    0.0000
  band No.  band energies     occupation
    315       3.1662      1.00000
    316       3.1800      1.00000
    317       3.2610      1.00000
    318       3.3168      1.00000
    319       3.4425      0.99986
    320       3.5116      0.10410
    321       3.5432      0.00024
    322       3.7995      0.00000
    323       4.0576      0.00000
    324       4.2213      0.00000
    325       4.3057      0.00000
    326       4.4083      0.00000
 spin component 2
 k-point     3 :       0.0000    0.0000   -0.5000
  band No.  band energies     occupation
    315       3.1808      1.00000
    316       3.2318      1.00000
    317       3.2560      1.00000
    318       3.2880      1.00000
    319       3.3630      1.00000
    320       3.4545      0.99726
    321       3.4846      0.74268
    322       3.7951      0.00000
    323       4.0504      0.00000
    324       4.2079      0.00000
    325       4.3098      0.00000
    326       4.4115      0.00000
```
The first 8 conduction levels, from the gap outwards: 3.4846 3.7951 4.0504 4.2079 4.3098 4.4115 4.4609 4.5762

Pattern 1, reversed: 48 cycles, energy −772.6700 eV, root mean square force 1.008 eV/Å.

```
 spin component 2
 k-point     2 :      -0.5000   -0.5000    0.0000
  band No.  band energies     occupation
    315       3.2453      1.00000
    316       3.2675      1.00000
    317       3.3575      1.00000
    318       3.4313      1.00000
    319       3.4544      1.00000
    320       3.6944      1.00000
    321       4.5207      0.00000
    322       4.6223      0.00000
    323       4.6425      0.00000
    324       4.7203      0.00000
    325       4.7795      0.00000
    326       4.8164      0.00000
 spin component 2
 k-point     3 :       0.0000    0.0000   -0.5000
  band No.  band energies     occupation
    315       3.2492      1.00000
    316       3.3188      1.00000
    317       3.3379      1.00000
    318       3.3627      1.00000
    319       3.4812      1.00000
    320       3.5907      1.00000
    321       4.4320      0.00000
    322       4.6024      0.00000
    323       4.6614      0.00000
    324       4.7092      0.00000
    325       4.7604      0.00000
    326       4.8355      0.00000
```
The first 8 conduction levels, from the gap outwards: 4.4320 4.6024 4.6614 4.7092 4.7604 4.8355 4.8412 4.9107

Pattern 2, forward: 42 cycles, energy −772.7201 eV, root mean square force 0.965 eV/Å.

```
 spin component 2
 k-point     2 :      -0.5000   -0.5000    0.0000
  band No.  band energies     occupation
    315       3.2111      1.00000
    316       3.2344      1.00000
    317       3.3234      1.00000
    318       3.3733      1.00000
    319       3.4050      1.00000
    320       3.4638      0.99999
    321       3.6597      0.00000
    322       3.8536      0.00000
    323       4.0040      0.00000
    324       4.2769      0.00000
    325       4.3347      0.00000
    326       4.3826      0.00000
 spin component 2
 k-point     3 :       0.0000    0.0000   -0.5000
  band No.  band energies     occupation
    315       3.2278      1.00000
    316       3.2624      1.00000
    317       3.3365      1.00000
    318       3.3836      1.00000
    319       3.4082      1.00000
    320       3.4278      1.00000
    321       3.4905      0.99301
    322       3.9389      0.00000
    323       3.9768      0.00000
    324       4.2845      0.00000
    325       4.2990      0.00000
    326       4.4278      0.00000
```
The first 8 conduction levels, from the gap outwards: 3.4905 3.9389 3.9768 4.2845 4.2990 4.4278 4.6977 4.7814

Pattern 2, reversed: 55 cycles, energy −772.4703 eV, root mean square force 0.960 eV/Å.

```
 spin component 2
 k-point     2 :      -0.5000   -0.5000    0.0000
  band No.  band energies     occupation
    315       3.1787      1.00000
    316       3.1900      1.00000
    317       3.2494      1.00000
    318       3.3091      1.00000
    319       3.3833      1.00000
    320       3.4209      0.99992
    321       3.5496      0.00000
    322       4.3192      0.00000
    323       4.4359      0.00000
    324       4.5713      0.00000
    325       4.5853      0.00000
    326       4.6999      0.00000
 spin component 2
 k-point     3 :       0.0000    0.0000   -0.5000
  band No.  band energies     occupation
    315       3.1840      1.00000
    316       3.1882      1.00000
    317       3.2670      1.00000
    318       3.3289      1.00000
    319       3.3509      1.00000
    320       3.4102      1.00000
    321       3.4699      0.62695
    322       4.3019      0.00000
    323       4.4454      0.00000
    324       4.5741      0.00000
    325       4.6177      0.00000
    326       4.6438      0.00000
```
The first 8 conduction levels, from the gap outwards: 3.4699 4.3019 4.4454 4.5741 4.6177 4.6438 4.7448 4.8161

Pattern 3, forward: 75 cycles, energy −771.9880 eV, root mean square force 0.985 eV/Å.

```
 spin component 2
 k-point     2 :      -0.5000   -0.5000    0.0000
  band No.  band energies     occupation
    315       3.1686      1.00000
    316       3.2225      1.00000
    317       3.2856      1.00000
    318       3.3842      1.00000
    319       3.4440      1.00000
    320       3.5940      0.54273
    321       3.6673      0.00000
    322       4.2963      0.00000
    323       4.5219      0.00000
    324       4.6417      0.00000
    325       4.6897      0.00000
    326       4.7376      0.00000
 spin component 2
 k-point     3 :       0.0000    0.0000   -0.5000
  band No.  band energies     occupation
    315       3.1725      1.00000
    316       3.2413      1.00000
    317       3.2937      1.00000
    318       3.3454      1.00000
    319       3.3811      1.00000
    320       3.5239      1.00000
    321       3.6316      0.00534
    322       4.2740      0.00000
    323       4.4610      0.00000
    324       4.6183      0.00000
    325       4.7344      0.00000
    326       4.7538      0.00000
```
The first 8 conduction levels, from the gap outwards: 3.6316 4.2740 4.4610 4.6183 4.7344 4.7538 4.8181 4.8978

Pattern 3, reversed: 71 cycles, energy −772.3203 eV, root mean square force 0.901 eV/Å.

```
 spin component 2
 k-point     2 :      -0.5000   -0.5000    0.0000
  band No.  band energies     occupation
    315       3.2175      1.00000
    316       3.2975      1.00000
    317       3.3708      1.00000
    318       3.3886      1.00000
    319       3.4310      1.00000
    320       3.5887      0.99162
    321       3.8257      0.00000
    322       3.8918      0.00000
    323       4.2574      0.00000
    324       4.3329      0.00000
    325       4.4269      0.00000
    326       4.6340      0.00000
 spin component 2
 k-point     3 :       0.0000    0.0000   -0.5000
  band No.  band energies     occupation
    315       3.2953      1.00000
    316       3.3242      1.00000
    317       3.3425      1.00000
    318       3.3828      1.00000
    319       3.4189      1.00000
    320       3.4891      1.00000
    321       3.8028      0.00000
    322       3.8663      0.00000
    323       4.1803      0.00000
    324       4.3794      0.00000
    325       4.4537      0.00000
    326       4.6151      0.00000
```
The first 8 conduction levels, from the gap outwards: 3.8028 3.8663 4.1803 4.3794 4.4537 4.6151 4.6735 4.7982

| Pattern | Separation, forward (eV) | Reversed (eV) | Their mean (eV) | Less that at rest (meV) | Valence edge's shift (meV) | Conduction edge's shift (meV) |
| --- | --- | --- | --- | --- | --- | --- |
| 1 | −0.0270 | 0.7376 | 0.3553 | −477.1 | −64.1 | −541.2 |
| 2 | 0.0267 | 0.0490 | 0.0378 | −794.6 | −224.7 | −1019.3 |
| 3 | 0.0376 | 0.2141 | 0.1259 | −706.5 | −75.8 | −782.3 |

The mean shift of the gap is −659.4 meV, with a standard error of 94.6 meV over the 3 patterns.

### The small supercell, of 36 atoms

At rest its 336 electrons fill 176 and 160 bands in the two spins. VASP's settings, its cycles and its levels round the gap were:

```
ENCUT = 500
EDIFF = 1.08e-05
NBANDS = 209
ISMEAR = 0
SIGMA = 0.02
ISPIN = 2
NUPDOWN = 16
LDAU = True
LDAUL = -1 2 -1 -1
LDAUU = 0 4 0 0
METAGGA = R2SCAN
LUSE_VDW = True
BPARAM = 11.95
CPARAM = 0.0093
ISYM = -1
```

```
       N       E                     dE             d eps       ncg     rms          rms(c)
DAV:   1     0.664484017670E+04    0.66448E+04   -0.14531E+05  3712   0.246E+03
DAV:   2     0.114374981740E+04   -0.55011E+04   -0.51250E+04  3804   0.911E+02
DAV:   3    -0.244094089711E+03   -0.13878E+04   -0.12771E+04  5004   0.539E+02
DAV:   4    -0.502695259635E+03   -0.25860E+03   -0.23079E+03  5064   0.281E+02
DAV:   5    -0.555204536533E+03   -0.52509E+02   -0.49077E+02  5088   0.171E+02
DAV:   6    -0.567642698884E+03   -0.12438E+02   -0.11863E+02  5080   0.636E+01    0.782E+01
DAV:   7    -0.386244697883E+03    0.18140E+03   -0.26149E+02  4512   0.306E+02    0.466E+01
DAV:   8    -0.387789324943E+03   -0.15446E+01   -0.74006E+01  5072   0.870E+01    0.375E+01
DAV:   9    -0.388569205561E+03   -0.77988E+00   -0.15635E+01  4960   0.911E+01    0.317E+01
DAV:  10    -0.387390435105E+03    0.11788E+01   -0.11650E+01  4848   0.626E+01    0.164E+01
DAV:  11    -0.388224697655E+03   -0.83426E+00   -0.42389E+00  5008   0.414E+01    0.134E+01
DAV:  12    -0.388568183509E+03   -0.34349E+00   -0.15000E+00  4816   0.253E+01    0.745E+00
DAV:  13    -0.389014971482E+03   -0.44679E+00   -0.62681E-01  4952   0.202E+01    0.519E+00
DAV:  14    -0.389156096727E+03   -0.14113E+00   -0.45130E-01  4992   0.196E+01    0.304E+00
DAV:  15    -0.389247986094E+03   -0.91889E-01   -0.29198E-01  5032   0.122E+01    0.200E+00
DAV:  16    -0.389295127551E+03   -0.47141E-01   -0.69243E-02  5080   0.530E+00    0.165E+00
DAV:  17    -0.389340099402E+03   -0.44972E-01   -0.43217E-02  5088   0.401E+00    0.128E+00
DAV:  18    -0.389363797569E+03   -0.23698E-01   -0.25064E-02  5064   0.439E+00    0.920E-01
DAV:  19    -0.389378266845E+03   -0.14469E-01   -0.17170E-02  5064   0.356E+00    0.656E-01
DAV:  20    -0.389389845344E+03   -0.11578E-01   -0.74694E-03  5064   0.187E+00    0.569E-01
DAV:  21    -0.389406666210E+03   -0.16821E-01   -0.67923E-03  5040   0.265E+00    0.480E-01
DAV:  22    -0.389427020357E+03   -0.20354E-01   -0.13916E-02  5072   0.415E+00    0.376E-01
DAV:  23    -0.389438106893E+03   -0.11087E-01   -0.11275E-02  5088   0.211E+00    0.304E-01
DAV:  24    -0.389442572707E+03   -0.44658E-02   -0.28376E-03  4808   0.113E+00    0.238E-01
DAV:  25    -0.389445745711E+03   -0.31730E-02   -0.15806E-03  4936   0.921E-01    0.205E-01
DAV:  26    -0.389448911129E+03   -0.31654E-02   -0.16101E-03  4712   0.117E+00    0.173E-01
DAV:  27    -0.389450532728E+03   -0.16216E-02   -0.11043E-03  4624   0.699E-01    0.156E-01
DAV:  28    -0.389452154882E+03   -0.16222E-02   -0.70779E-04  4440   0.851E-01    0.140E-01
DAV:  29    -0.389453707258E+03   -0.15524E-02   -0.10201E-03  4416   0.858E-01    0.131E-01
DAV:  30    -0.389455123503E+03   -0.14162E-02   -0.75502E-04  4464   0.834E-01    0.124E-01
DAV:  31    -0.389456851225E+03   -0.17277E-02   -0.10686E-03  4264   0.113E+00    0.121E-01
DAV:  32    -0.389458480201E+03   -0.16290E-02   -0.14946E-03  4632   0.113E+00    0.119E-01
DAV:  33    -0.389459374007E+03   -0.89381E-03   -0.64937E-04  4000   0.555E-01    0.108E-01
DAV:  34    -0.389460839682E+03   -0.14657E-02   -0.96688E-04  4160   0.114E+00    0.109E-01
DAV:  35    -0.389462073344E+03   -0.12337E-02   -0.13216E-03  4408   0.929E-01    0.107E-01
DAV:  36    -0.389462549652E+03   -0.47631E-03   -0.28552E-04  3424   0.320E-01    0.101E-01
DAV:  37    -0.389463713119E+03   -0.11635E-02   -0.69637E-04  3864   0.970E-01    0.106E-01
DAV:  38    -0.389464722691E+03   -0.10096E-02   -0.10640E-03  4512   0.799E-01    0.108E-01
DAV:  39    -0.389464439800E+03    0.28289E-03   -0.14989E-04  2768   0.291E-01    0.101E-01
DAV:  40    -0.389462907746E+03    0.15321E-02   -0.79787E-04  4104   0.102E+00    0.106E-01
DAV:  41    -0.389460573644E+03    0.23341E-02   -0.23563E-03  4712   0.150E+00    0.118E-01
DAV:  42    -0.389461913580E+03   -0.13399E-02   -0.75537E-04  3992   0.572E-01    0.109E-01
DAV:  43    -0.389462257055E+03   -0.34347E-03   -0.12265E-04  2856   0.269E-01    0.109E-01
DAV:  44    -0.389463018766E+03   -0.76171E-03   -0.30261E-04  3328   0.598E-01    0.111E-01
DAV:  45    -0.389463768458E+03   -0.74969E-03   -0.60563E-04  3824   0.587E-01    0.109E-01
DAV:  46    -0.389464253438E+03   -0.48498E-03   -0.19394E-04  3152   0.382E-01    0.107E-01
DAV:  47    -0.389466533926E+03   -0.22805E-02   -0.44677E-03  4768   0.269E+00    0.135E-01
DAV:  48    -0.389468655430E+03   -0.21215E-02   -0.51145E-03  4912   0.137E+00    0.125E-01
DAV:  49    -0.389469824030E+03   -0.11686E-02   -0.11295E-03  4160   0.799E-01    0.115E-01
DAV:  50    -0.389470665360E+03   -0.84133E-03   -0.66444E-04  4184   0.637E-01    0.105E-01
DAV:  51    -0.389471680862E+03   -0.10155E-02   -0.84325E-04  4144   0.993E-01    0.108E-01
DAV:  52    -0.389472963825E+03   -0.12830E-02   -0.21067E-03  4856   0.142E+00    0.121E-01
DAV:  53    -0.389473721812E+03   -0.75799E-03   -0.88061E-04  4048   0.527E-01    0.108E-01
DAV:  54    -0.389471658680E+03    0.20631E-02   -0.13801E-03  4480   0.163E+00    0.113E-01
DAV:  55    -0.389471802814E+03   -0.14413E-03   -0.95498E-04  3808   0.218E-01    0.109E-01
DAV:  56    -0.389472862263E+03   -0.10594E-02   -0.48922E-04  4032   0.978E-01    0.108E-01
DAV:  57    -0.389474371772E+03   -0.15095E-02   -0.60960E-03  4824   0.290E+00    0.145E-01
DAV:  58    -0.389476048007E+03   -0.16762E-02   -0.12643E-02  4936   0.315E+00    0.165E-01
DAV:  59    -0.389478393966E+03   -0.23460E-02   -0.30094E-03  4904   0.625E-01    0.131E-01
DAV:  60    -0.389478923041E+03   -0.52908E-03   -0.86050E-04  4176   0.963E-01    0.141E-01
DAV:  61    -0.389479062463E+03   -0.13942E-03   -0.39168E-04  3688   0.638E-01    0.108E-01
DAV:  62    -0.389479958525E+03   -0.89606E-03   -0.10801E-03  4440   0.130E+00    0.105E-01
DAV:  63    -0.389480523862E+03   -0.56534E-03   -0.23315E-03  4720   0.138E+00    0.115E-01
DAV:  64    -0.389480937910E+03   -0.41405E-03   -0.63100E-04  4240   0.241E-01    0.925E-02
DAV:  65    -0.389481327494E+03   -0.38958E-03   -0.44268E-04  3784   0.780E-01    0.786E-02
DAV:  66    -0.389481300847E+03    0.26647E-04   -0.35566E-03  4720   0.211E+00    0.108E-01
DAV:  67    -0.389481364878E+03   -0.64031E-04   -0.21650E-03  4608   0.168E+00    0.746E-02
DAV:  68    -0.389481925934E+03   -0.56106E-03   -0.47702E-04  3944   0.115E+00    0.711E-02
DAV:  69    -0.389482126812E+03   -0.20088E-03   -0.10084E-03  4304   0.838E-01    0.622E-02
DAV:  70    -0.389482288937E+03   -0.16213E-03   -0.24127E-04  3120   0.302E-01    0.458E-02
DAV:  71    -0.389482288468E+03    0.46918E-06   -0.10693E-04  2952   0.293E-01
   1 F= -.38948229E+03 E0= -.38948229E+03  d E =-.932723E-71  mag=    16.0000
```

```
 spin component 2
 k-point     2 :       0.0000   -0.5000    0.0000
  band No.  band energies     occupation
    155       2.9604      1.00000
    156       3.0979      1.00000
    157       3.1583      1.00000
    158       3.3704      1.00000
    159       3.5223      1.00000
    160       3.6679      1.00000
    161       4.5015      0.00000
    162       4.5839      0.00000
    163       4.6675      0.00000
    164       4.7627      0.00000
    165       4.8128      0.00000
    166       4.9613      0.00000
```

In the supercell's zone the valence edge lies at (0, −0.5, 0) in spin 2, and the conduction edge at (0, −0.5, 0) in spin 2. The gap at rest is 4.5015 − 3.6679 = 0.8336 eV, the energy is −389.4823 eV, and the root mean square force 0.053 eV/Å.

Vibrations mix levels that are closer than a phonon's energy, which here reaches 89 meV. So each edge is followed as the mean of a group of levels, cut off at the widest spacing that starts within 89 meV of the edge and ends beyond 35 meV. That is one level for the valence edge, at 3.6679 eV, and the mean of 2 levels within 0.082 eV for the conduction edge, at 4.5427 eV. Their separation at rest is 0.8748 eV, and its change is taken as the gap's shift.

#### Small supercell at 300 K

Pattern 1, forward: 35 cycles, energy −387.6080 eV, root mean square force 0.647 eV/Å.

```
 spin component 2
 k-point     2 :       0.0000   -0.5000    0.0000
  band No.  band energies     occupation
    155       2.9758      1.00000
    156       3.0495      1.00000
    157       3.1944      1.00000
    158       3.3227      1.00000
    159       3.4548      1.00000
    160       3.6744      0.03838
    161       3.8216      0.00000
    162       4.1266      0.00000
    163       4.4040      0.00000
    164       4.7609      0.00000
    165       4.8116      0.00000
    166       4.9679      0.00000
```

Pattern 1, reversed: 65 cycles, energy −387.3973 eV, root mean square force 0.779 eV/Å.

```
 spin component 2
 k-point     2 :       0.0000   -0.5000    0.0000
  band No.  band energies     occupation
    155       2.8461      1.00000
    156       3.0230      1.00000
    157       3.0618      1.00000
    158       3.2235      1.00000
    159       3.3451      1.00000
    160       3.5755      0.00000
    161       3.6063      0.00000
    162       4.6125      0.00000
    163       4.7365      0.00000
    164       4.9366      0.00000
    165       4.9885      0.00000
    166       5.1164      0.00000
```

Pattern 2, forward: 47 cycles, energy −387.7599 eV, root mean square force 0.678 eV/Å.

```
 spin component 2
 k-point     2 :       0.0000   -0.5000    0.0000
  band No.  band energies     occupation
    155       3.0537      1.00000
    156       3.0965      1.00000
    157       3.1946      1.00000
    158       3.2788      1.00000
    159       3.3860      1.00000
    160       3.5288      0.69110
    161       3.6327      0.00000
    162       4.3858      0.00000
    163       4.4504      0.00000
    164       4.7379      0.00000
    165       4.7664      0.00000
    166       4.8397      0.00000
```

Pattern 2, reversed: 48 cycles, energy −387.6015 eV, root mean square force 0.729 eV/Å.

```
 spin component 2
 k-point     2 :       0.0000   -0.5000    0.0000
  band No.  band energies     occupation
    155       3.0095      1.00000
    156       3.1110      1.00000
    157       3.1781      1.00000
    158       3.3835      1.00000
    159       3.4937      1.00000
    160       3.6442      1.00000
    161       4.3515      0.00000
    162       4.5992      0.00000
    163       4.6290      0.00000
    164       4.7583      0.00000
    165       4.8465      0.00000
    166       4.9466      0.00000
```

| Pattern | Separation, forward (eV) | Reversed (eV) | Their mean (eV) | Less that at rest (meV) | Valence edge's shift (meV) | Conduction edge's shift (meV) |
| --- | --- | --- | --- | --- | --- | --- |
| 1 | 0.2997 | 0.5339 | 0.4168 | −458.0 | −42.9 | −500.9 |
| 2 | 0.4804 | 0.8311 | 0.6558 | −219.0 | −81.4 | −300.4 |

The mean shift of the gap is −338.5 meV, with a standard error of 119.5 meV over the 2 patterns.

### Wider groups of levels

Displacements also make the edge's levels repel those a little further out. That narrows the gap in the real crystal too, but a supercell holds only a few of those levels, and one that happens to lie close can push far too hard. In a flat band the outermost level is also just that of the site which the displacements favour most. The mean of a wider group, cut off at the widest spacing between 0.15 and 0.35 eV from the edge, has none of these effects among its own levels, real or not, though it keeps those with deeper ones, and may take in other bands that move differently. Its difference from the edge's own shift is counted as an error. In the main supercell the wide groups have 2 and 8 of the valence and conduction levels, whose means lie 1.0398 eV apart at rest. In the small supercell the wide groups have 3 and 5 of the valence and conduction levels, whose means lie 1.1455 eV apart at rest.

| Supercell | T (K) | Pattern | Separation, forward (eV) | Reversed (eV) | Their mean less that at rest (meV) |
| --- | --- | --- | --- | --- | --- |
| Main | 0 | 1 | 0.8558 | 1.1491 | −37.4 |
| Main | 0 | 2 | 0.9078 | 1.0974 | −37.1 |
| Main | 0 | 3 | 1.0592 | 0.9449 | −37.8 |
| Main | 300 | 1 | 0.7979 | 1.1508 | −65.4 |
| Main | 300 | 2 | 0.8681 | 1.0542 | −78.6 |
| Main | 300 | 3 | 1.0472 | 0.9208 | −55.8 |
| Main | 600 | 1 | 0.6850 | 1.1447 | −124.9 |
| Main | 600 | 2 | 0.8027 | 1.0496 | −113.6 |
| Main | 600 | 3 | 1.0046 | 0.8363 | −119.3 |
| Small | 300 | 1 | 0.9010 | 1.1947 | −97.6 |
| Small | 300 | 2 | 0.9968 | 1.1298 | −82.2 |

### The amplitudes against DFT's forces

The displaced supercells also test the amplitudes. DFT's forces F do the work W = −F·u against the displacements u, which for harmonic motion is twice the energy E above rest. So 2E − W/2 is the quadratic part of DFT's energy, which should equal the potential's harmonic energy, and W/2 − E is the quartic part.

| T (K) | Pattern | Potential's harmonic energy (eV) | E, mean of the pair (eV) | W, mean of the pair (eV) | Quadratic part (eV) | Quartic part (eV) |
| --- | --- | --- | --- | --- | --- | --- |
| 0 | 1 | 1.891 | 2.087 | 4.093 | 2.127 | −0.040 |
| 0 | 2 | 1.891 | 1.933 | 3.772 | 1.980 | −0.047 |
| 0 | 3 | 1.891 | 2.065 | 4.118 | 2.070 | −0.005 |
| 300 | 1 | 3.345 | 3.794 | 7.574 | 3.801 | −0.007 |
| 300 | 2 | 3.345 | 3.549 | 7.139 | 3.528 | 0.021 |
| 300 | 3 | 3.345 | 3.807 | 7.614 | 3.807 | 0.000 |
| 600 | 1 | 5.824 | 6.650 | 13.365 | 6.617 | 0.033 |
| 600 | 2 | 5.824 | 6.378 | 13.007 | 6.253 | 0.125 |
| 600 | 3 | 5.824 | 6.819 | 13.751 | 6.763 | 0.056 |

The mean work over twice the potential's mean harmonic energy is r = 1.056 at 0 K, r = 1.113 at 300 K and r = 1.148 at 600 K. A ratio above 1, from either part, means that DFT's own amplitudes would be smaller. Their squares, and with them the shift, go as 1/√r at 0 K and nearer to 1/r when warm.

### Polar waves longer than the supercell

The Born charges haven't been calculated, so the part of the polar phonons whose waves are longer than the supercell isn't given. It would narrow the gap further.

### Thermal expansion

The gap's change with volume hasn't been calculated, so the shifts are at a fixed lattice.

### Error bars and the sum

The sampling error is the standard error over the patterns. The error from the choice of levels is the difference from the wide groups' mean shifts, of −37.4 meV at 0 K, −66.6 meV at 300 K and −119.3 meV at 600 K. The error from the size is the difference between the two supercells' wide groups at 300 K, |−66.6 − (−89.9)| = 23.3 meV, or that difference's standard error of 10.2 meV if it is more. It includes the smaller supercell's sampling noise and its coarser sum over the electrons' wave vectors, and tests no direction in which the two are equally long. At another temperature it is multiplied by the ratio of the wide groups' shifts, capped at 2. The error from the amplitudes is the shift times |1/√r − 1| at 0 K, and times |1/r − 1| above.

| T (K) | Sampling (meV) | Choice of levels (meV) | Supercell's size, by the wider groups (meV) | Amplitudes (meV) | In quadrature (meV) | DFT's restoring work over the harmonic one |
| --- | --- | --- | --- | --- | --- | --- |
| 0 | 23.5 | 381.6 | 13.1 | 11.2 | 382.7 | 1.06 |
| 300 | 73.8 | 386.3 | 23.3 | 45.8 | 396.6 | 1.11 |
| 600 | 94.6 | 540.1 | 41.7 | 85.1 | 556.5 | 1.15 |

| T (K) | In the supercell (meV) |
| --- | --- |
| 0 | −419 ± 383 |
| 300 | −453 ± 397 |
| 600 | −659 ± 556 |

Between 300 and 600 K the slope is (−659 − (−453))/300 = −0.687 meV/K. The patterns' own slopes in the supercell are −0.517, −0.724 and −0.824 meV/K, with a standard error of 0.090. The errors from the levels, the size and the amplitudes change between those temperatures by 0.513, 0.061 and 0.131 meV/K, and all four in quadrature give ±0.540 meV/K.

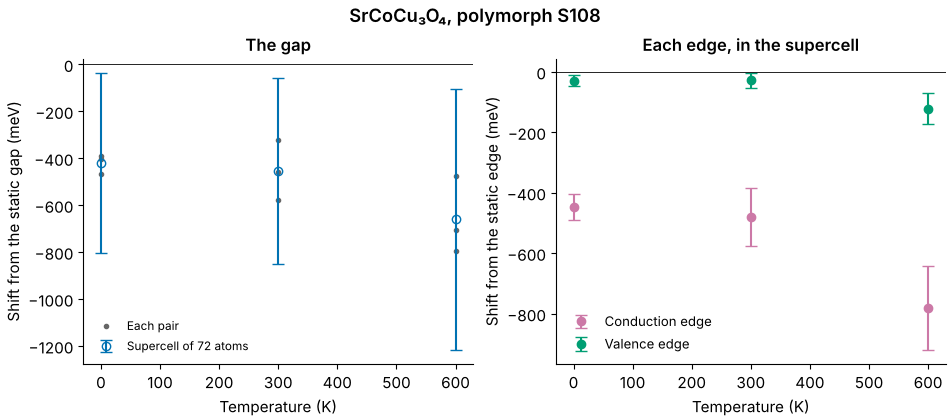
The gap's shift from its value with the atoms at rest, with its error bars (left), and each edge's shift in the main supercell, with its standard error (right).

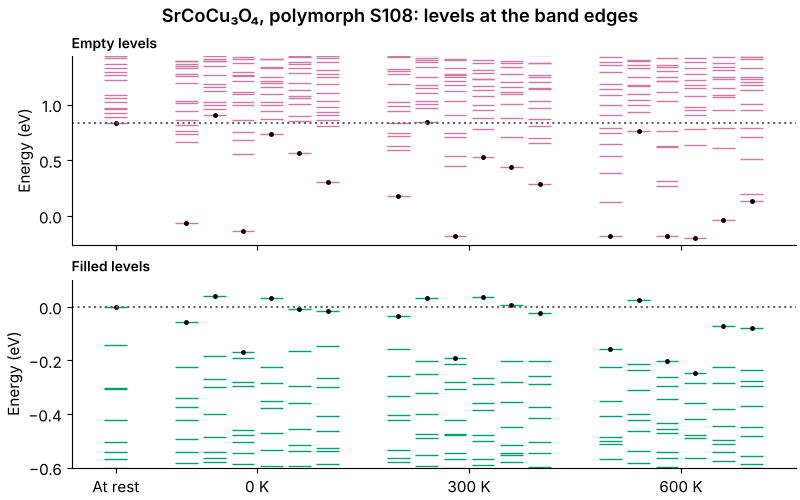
The levels at each band edge's wave vector in the main supercell, at rest and in each displaced arrangement that is used, measured from the highest filled level at rest. Black dots are the means that stand for the edges, and the dotted lines are those at rest.

### Limits

The whole shift at 600 K is over three quarters of the gap at rest. The treatment assumes a shift that is small beside the gap, so such a value is only formal. It shows a strong coupling, and isn't a prediction that the gap closes.

Each supercell started afresh, with no control of the orbitals' filling. In 1 of the 3 pairs at 0 K the mean energy above rest exceeds half the restoring work, by up to 0.05 eV, so some runs may have another filling than the one at rest, which no bar covers.

No bar covers the functional's error in the coupling. Self-trapping, spin disorder and spin–orbit coupling are left out. Each edge is followed at one wave vector and in one spin, and another may pass it.

The conduction edge lies among many close levels, so its outermost ones pick out whichever sites the displacements favour. Reversal doesn't cancel that, and it grows with the supercell. Its wider group moves by −74, −112 and −229 meV, which that edge's standard errors don't cover, and the error from the choice of levels is one-sided, towards a smaller shift.

The highest filled and the lowest empty level come within 0.15 eV of each other, or cross, in 2 of 6 arrangements at 0 K, 1 of 6 arrangements at 300 K and 4 of 6 arrangements at 600 K. They cross in 1 of 6 arrangements at 0 K, 1 of 6 arrangements at 300 K and 1 of 6 arrangements at 600 K, by up to 0.03 eV. The net moment is held fixed, so no electron can drop into a lower level of the other spin. So those rows are beyond what frozen displacements can describe well.

The phonons are those of the potential's own structure, whose atoms lie up to 0.39 Å from DFT's.

The polar waves longer than the supercell are left out, and would narrow the gap further.

Thermal expansion is left out.

### Wall time and hardware

Phonons by finite displacements in PET-MAD, supercells of 72 and 36 atoms: 101 s of wall time on 16 virtual x86-64 CPUs (AMD EPYC), loading included
VASP, r²SCAN+rVV10+U with spin, self-consistent supercell of 72 atoms: 13 min of wall time in one run, on 60 virtual x86-64 CPUs of shared hosts
VASP, r²SCAN+rVV10+U with spin, self-consistent supercell of 72 atoms: a median of 52.5 min of wall time each (40 to 104 over 18 runs, to the nearest minute), on 16 virtual x86-64 CPUs of shared hosts
VASP, r²SCAN+rVV10+U with spin, self-consistent supercell of 36 atoms: a median of 11 min of wall time each (9 to 16 over 5 runs, to the nearest minute), on 16 virtual x86-64 CPUs of shared hosts
VASP, r²SCAN+rVV10+U with spin, the cell of 36 atoms on a 4×4×2 mesh: 28 min of wall time on 60 virtual x86-64 CPUs

## Absorption with the atoms in motion, of SrCoCu3O4 in polymorph S108

Structure: S108 (P1), 36 atoms
Spins: parallel (Co↑, Co↑, Co↑, Co↑), held fully ordered at every temperature; U − J: Co 4 eV, from the calculation of the Hubbard U

Displacing a supercell's atoms lets light drive transitions that the static crystal forbids, by momentum or by symmetry, and it shifts and smears the allowed ones. So the independent-particle spectrum of the main supercell of 72 atoms, from the calculation of the gap against temperature, is compared at rest and as displaced for 300 K. Each is VASP's, in r²SCAN+rVV10+U at the held density, on a 3×3×2 mesh of 9 distinct wave vectors, with Gaussians of 0.1 eV. It is used up to 4.90 eV, within which the empty bands cover every transition. The density comes from one wave vector and the mesh need not have the crystal's symmetry, so directions that should be alike can differ a little.

### At rest

The least gap on the mesh is 0.8980 eV. VASP printed these diagonal components:

```
  frequency dependent IMAGINARY DIELECTRIC FUNCTION (independent particle, no local field effects) density-density
     E(ev)      X         Y         Z
    0.000000   -0.000000   -0.000000   -0.000000
    0.100000    0.000000    0.000000    0.000000
    0.200000    0.000000    0.000000    0.000000
    0.300000    0.000000    0.000000    0.000000
    0.400000    0.000000    0.000000    0.000000
    0.500000    0.000000    0.000000    0.000000
    0.600000    0.000004    0.000005    0.000005
    0.700000    0.001129    0.001184    0.001261
    0.800000    0.043769    0.042293    0.046878
    0.900000    0.284225    0.286163    0.351783
    1.000000    0.673358    0.890784    1.299160
    1.100000    1.302753    1.896700    3.033861
    1.200000    1.873813    2.668729    4.084255
    1.300000    2.219015    3.060138    3.668673
    1.400000    2.198124    2.816561    3.152932
    1.500000    2.320448    2.874627    3.445356
    1.600000    2.836790    3.044068    3.872963
    1.700000    3.361653    3.439049    4.008440
    1.800000    3.715507    4.282098    4.188955
    1.900000    4.103420    4.561649    4.131133
    2.000000    3.874837    4.281160    4.220380
    2.100000    3.461809    3.968784    3.926427
    2.200000    3.340256    3.709108    3.507170
    2.300000    3.480546    3.796577    3.118774
    2.400000    3.520701    3.840697    3.029783
    2.500000    3.353980    3.733254    3.440154
    2.600000    2.955094    3.714902    3.747608
    2.700000    2.497067    3.239313    3.473089
    2.800000    2.320687    2.856483    2.950707
    2.900000    2.284722    2.842273    2.897030
    3.000000    2.279845    2.937262    2.803692
    3.100000    2.450179    3.146059    2.869755
    3.200000    2.789788    3.135499    2.893764
    3.300000    3.113815    3.066118    2.854388
    3.400000    3.350553    3.196959    3.036751
    3.500000    3.656172    3.157365    3.330782
    3.600000    3.888511    3.246053    3.568763
    3.700000    4.316371    3.601289    3.933852
    3.800000    4.772300    3.869785    4.121503
    3.900000    4.905079    4.027892    4.269066
    4.000000    5.094217    3.924961    4.364488
    4.100000    5.515229    3.853475    4.187548
    4.200000    5.303024    3.854311    4.013267
    4.300000    4.751488    3.894553    4.147461
    4.400000    4.430880    3.980487    4.087179
    4.500000    4.310409    4.039825    4.196004
    4.600000    4.109585    4.082787    4.337914
    4.700000    3.970765    4.318567    4.467875
    4.800000    4.001348    4.660137    4.700193
```

### At 300 K, pattern 1, forward

The least gap on the mesh is 0.2417 eV. VASP printed these diagonal components:

```
  frequency dependent IMAGINARY DIELECTRIC FUNCTION (independent particle, no local field effects) density-density
     E(ev)      X         Y         Z
    0.000000    0.000000    0.000000    0.000000
    0.100000    0.338282    0.452067    0.530677
    0.200000    0.308225    1.019584    0.807913
    0.300000    0.747916    3.462251    2.267761
    0.400000    1.227350    5.575031    3.353180
    0.500000    1.297108    5.902800    3.478491
    0.600000    1.543502    5.749338    3.406169
    0.700000    1.841144    4.878186    3.340563
    0.800000    2.647949    3.891387    3.309445
    0.900000    3.311445    2.781846    3.661166
    1.000000    3.453197    2.223724    4.122095
    1.100000    3.558597    2.325755    3.777096
    1.200000    3.414173    2.492756    3.187286
    1.300000    2.921472    2.673094    2.901426
    1.400000    2.952503    3.094375    3.151788
    1.500000    3.188080    3.154693    3.170240
    1.600000    3.210679    2.888838    2.985218
    1.700000    3.292325    2.990654    3.261786
    1.800000    3.267111    3.254969    3.456393
    1.900000    2.980675    3.038715    3.231037
    2.000000    2.910616    2.913191    2.992943
    2.100000    2.829628    2.866539    2.805400
    2.200000    2.767945    2.929249    2.666745
    2.300000    2.886048    3.031793    2.614543
    2.400000    2.867245    2.989888    2.820233
    2.500000    2.728226    3.053370    3.077943
    2.600000    2.500672    3.124350    3.212151
    2.700000    2.533135    3.211778    3.252172
    2.800000    2.748272    3.308981    3.218003
    2.900000    2.952035    3.286299    3.125953
    3.000000    3.041246    3.116000    3.068102
    3.100000    3.063334    3.022787    3.019892
    3.200000    3.327743    3.125257    3.015458
    3.300000    3.692449    3.304615    3.129791
    3.400000    3.848591    3.436302    3.258956
    3.500000    3.934586    3.444937    3.405938
    3.600000    4.119981    3.550103    3.698174
    3.700000    4.255851    3.633854    3.939043
    3.800000    4.508306    3.652102    3.976164
    3.900000    4.830691    3.679681    4.108552
    4.000000    5.034643    3.792669    4.276162
    4.100000    5.093227    3.916506    4.189706
    4.200000    4.854851    3.992923    4.150294
    4.300000    4.547703    4.016016    4.118104
    4.400000    4.350140    3.967600    4.031983
    4.500000    4.067761    4.067226    4.164256
    4.600000    3.852331    4.411636    4.591192
    4.700000    3.714019    4.504584    4.739659
    4.800000    3.632891    4.555780    4.694946
```

### At 300 K, pattern 1, reversed

The least gap on the mesh is 0.8460 eV. VASP printed these diagonal components:

```
  frequency dependent IMAGINARY DIELECTRIC FUNCTION (independent particle, no local field effects) density-density
     E(ev)      X         Y         Z
    0.000000   -0.000000   -0.000000   -0.000000
    0.100000    0.000000    0.000000    0.000000
    0.200000    0.000000    0.000000    0.000000
    0.300000    0.000000    0.000000    0.000000
    0.400000    0.000000    0.000000    0.000000
    0.500000    0.000000    0.000000    0.000000
    0.600000    0.000001    0.000009    0.000008
    0.700000    0.000325    0.001736    0.001574
    0.800000    0.013603    0.056669    0.047905
    0.900000    0.136438    0.379440    0.277653
    1.000000    0.476904    0.886365    0.554961
    1.100000    0.780074    1.637031    1.217389
    1.200000    1.124558    2.108787    2.533788
    1.300000    1.494711    1.871289    3.109998
    1.400000    1.608403    1.876601    3.365196
    1.500000    1.875782    2.137990    3.725571
    1.600000    2.182979    2.597332    3.714257
    1.700000    2.601230    3.233769    3.853375
    1.800000    3.089303    3.834685    3.836291
    1.900000    3.410118    4.076910    3.734156
    2.000000    3.548330    3.916206    3.834807
    2.100000    3.454240    3.641146    3.821614
    2.200000    3.389873    3.371125    3.786445
    2.300000    3.319828    3.327202    3.566800
    2.400000    3.196144    3.423360    3.309128
    2.500000    2.937092    3.528168    3.319187
    2.600000    2.695681    3.603640    3.412994
    2.700000    2.669627    3.640491    3.452242
    2.800000    2.736260    3.552056    3.403795
    2.900000    2.685634    3.427690    3.304756
    3.000000    2.812714    3.373815    3.195363
    3.100000    2.979908    3.424291    3.239056
    3.200000    3.244940    3.461391    3.436012
    3.300000    3.542712    3.502586    3.458801
    3.400000    3.814890    3.596242    3.476065
    3.500000    3.969626    3.702137    3.726327
    3.600000    3.991628    3.769073    4.014184
    3.700000    4.145595    3.805530    4.255541
    3.800000    4.335755    3.773585    4.243429
    3.900000    4.690198    3.798427    4.155951
    4.000000    4.777363    3.840651    4.219660
    4.100000    4.806965    3.904432    4.218167
    4.200000    4.759224    3.967620    4.141945
    4.300000    4.828327    3.946499    4.052523
    4.400000    4.655149    3.835534    4.016764
    4.500000    4.508005    3.974188    4.180451
    4.600000    4.397514    4.238261    4.390385
    4.700000    4.231791    4.416366    4.516798
    4.800000    4.161645    4.473967    4.453520
```

### At 300 K, pattern 2, forward

The least gap on the mesh is 0.0071 eV. VASP printed these diagonal components:

```
  frequency dependent IMAGINARY DIELECTRIC FUNCTION (independent particle, no local field effects) density-density
     E(ev)      X         Y         Z
    0.000000   -0.000000    0.000000   -0.000000
    0.100000   16.672070   16.210167   18.297992
    0.200000    6.822959    8.351253    8.205430
    0.300000    3.045644    2.834656    2.994739
    0.400000    1.854171    1.473766    1.897114
    0.500000    1.603375    1.310888    1.863136
    0.600000    1.952094    1.879023    1.871656
    0.700000    2.432259    3.144951    1.967719
    0.800000    2.454437    3.216060    2.043901
    0.900000    2.184978    2.975970    2.103059
    1.000000    1.979539    2.986705    1.906549
    1.100000    2.264630    2.829835    2.088490
    1.200000    2.562800    2.809804    2.406209
    1.300000    2.725893    2.865347    2.818639
    1.400000    2.993850    3.263883    3.244795
    1.500000    3.299596    3.596241    3.464033
    1.600000    3.424986    3.481503    3.363192
    1.700000    3.384188    3.312532    3.467009
    1.800000    3.296228    3.213406    3.756833
    1.900000    3.531100    3.297556    3.748439
    2.000000    3.480851    3.442922    3.540627
    2.100000    3.227481    3.558743    3.372719
    2.200000    3.058776    3.590928    3.333570
    2.300000    3.066808    3.296524    3.350466
    2.400000    3.019315    3.049650    3.420674
    2.500000    2.800160    3.005561    3.229606
    2.600000    2.584165    2.921402    2.956624
    2.700000    2.498586    2.906536    2.958018
    2.800000    2.474583    2.941264    3.030645
    2.900000    2.467172    2.990874    2.961436
    3.000000    2.589968    2.903236    2.868259
    3.100000    2.708959    2.953642    2.977065
    3.200000    2.942116    3.071446    3.110848
    3.300000    3.081411    3.110170    3.080171
    3.400000    3.232515    3.125081    3.084847
    3.500000    3.424097    3.245536    3.173042
    3.600000    3.755292    3.362056    3.353507
    3.700000    4.084776    3.494926    3.568573
    3.800000    4.349878    3.701123    3.764988
    3.900000    4.562350    3.776816    3.936611
    4.000000    4.753656    3.796196    4.026204
    4.100000    4.896369    3.893458    4.084948
    4.200000    4.785451    3.927807    4.044416
    4.300000    4.479224    3.857873    3.874459
    4.400000    4.337513    3.892374    3.745045
    4.500000    4.338982    3.927952    3.769496
    4.600000    4.176486    3.982013    3.842278
    4.700000    3.970348    4.199615    3.992560
    4.800000    3.823473    4.450979    4.176389
```

### At 300 K, pattern 2, reversed

The least gap on the mesh is 0.5197 eV. VASP printed these diagonal components:

```
  frequency dependent IMAGINARY DIELECTRIC FUNCTION (independent particle, no local field effects) density-density
     E(ev)      X         Y         Z
    0.000000   -0.000000    0.000000    0.000000
    0.100000    0.000017    0.000008    0.000012
    0.200000    0.000108    0.000044    0.000092
    0.300000    0.000215    0.000170    0.000444
    0.400000    0.005039    0.004604    0.013353
    0.500000    0.053195    0.043397    0.108811
    0.600000    0.118236    0.129444    0.338330
    0.700000    0.160699    0.303620    1.047154
    0.800000    0.226935    0.585374    2.022884
    0.900000    0.529113    0.782130    1.932310
    1.000000    0.849512    1.101956    1.742316
    1.100000    1.037726    1.674650    1.876009
    1.200000    1.252400    2.086580    2.277754
    1.300000    1.486295    1.932058    2.551872
    1.400000    1.985512    2.025586    3.013123
    1.500000    2.349408    2.395569    3.356318
    1.600000    2.597027    2.764784    3.294765
    1.700000    3.182881    2.903676    3.144372
    1.800000    3.358195    3.107315    3.229232
    1.900000    3.235512    3.456572    3.336987
    2.000000    3.221360    3.545946    3.304969
    2.100000    3.158055    3.570480    3.421942
    2.200000    3.167481    3.584484    3.603457
    2.300000    3.304284    3.442257    3.825851
    2.400000    3.261165    3.443890    3.729760
    2.500000    3.172042    3.592674    3.496169
    2.600000    3.029896    3.572682    3.350954
    2.700000    2.887598    3.599148    3.280918
    2.800000    2.787081    3.699962    3.194907
    2.900000    2.749827    3.693996    3.240529
    3.000000    2.849299    3.608826    3.177260
    3.100000    3.096205    3.584040    2.997094
    3.200000    3.426659    3.658680    3.079978
    3.300000    3.512104    3.645742    3.273195
    3.400000    3.591940    3.768296    3.565751
    3.500000    3.820893    3.861407    3.760422
    3.600000    4.053689    3.740007    3.863097
    3.700000    4.293117    3.704409    4.171283
    3.800000    4.421690    3.753067    4.292632
    3.900000    4.736327    3.820525    4.282135
    4.000000    5.073697    3.960812    4.408664
    4.100000    5.184399    3.998610    4.273646
    4.200000    4.981854    4.021516    4.075211
    4.300000    4.596130    3.949876    4.151323
    4.400000    4.351568    4.053236    4.297114
    4.500000    4.157103    4.104219    4.261031
    4.600000    4.092929    4.134421    4.248762
    4.700000    4.120796    4.348714    4.327094
    4.800000    4.213196    4.301512    4.349771
```

### The onset and the weight

VASP's data file has the same curves more finely. Averaged over the three directions, over steps of 0.02 eV, and over each pair of arrangements, they are:

```
E (eV), at rest, pattern 1, pattern 2
0.02 0.0000 0.0597 3.0841
0.04 0.0000 0.1148 5.7070
0.06 0.0000 0.1611 7.5349
0.08 0.0000 0.1961 8.4380
0.10 0.0000 0.2196 8.4899
0.12 0.0000 0.2345 7.9054
0.14 0.0000 0.2469 6.9505
0.16 0.0000 0.2654 5.8652
0.18 0.0000 0.2995 4.8198
0.20 0.0000 0.3579 3.9072
0.22 0.0000 0.4468 3.1582
0.24 0.0000 0.5684 2.5657
0.26 0.0000 0.7204 2.1062
0.28 0.0000 0.8950 1.7530
0.30 0.0000 1.0793 1.4834
0.32 0.0000 1.2579 1.2790
0.34 0.0000 1.4155 1.1260
0.36 0.0000 1.5415 1.0132
0.38 0.0000 1.6322 0.9321
0.40 0.0000 1.6911 0.8759
0.42 0.0000 1.7268 0.8399
0.44 0.0000 1.7484 0.8200
0.46 0.0000 1.7625 0.8134
0.48 0.0000 1.7725 0.8175
0.50 0.0000 1.7796 0.8310
0.52 0.0000 1.7840 0.8536
0.54 0.0000 1.7865 0.8858
0.56 0.0000 1.7876 0.9286
0.58 0.0000 1.7869 0.9828
0.60 0.0000 1.7828 1.0489
0.62 0.0000 1.7732 1.1267
0.64 0.0001 1.7565 1.2151
0.66 0.0002 1.7330 1.3116
0.68 0.0005 1.7052 1.4116
0.70 0.0012 1.6776 1.5088
0.72 0.0030 1.6549 1.5956
0.74 0.0065 1.6413 1.6657
0.76 0.0134 1.6388 1.7153
0.78 0.0254 1.6465 1.7446
0.80 0.0449 1.6614 1.7576
0.82 0.0742 1.6796 1.7601
0.84 0.1147 1.6981 1.7578
0.86 0.1673 1.7163 1.7547
0.88 0.2318 1.7355 1.7525
0.90 0.3082 1.7584 1.7513
0.92 0.3974 1.7871 1.7503
0.94 0.5023 1.8222 1.7494
0.96 0.6276 1.8629 1.7494
0.98 0.7779 1.9070 1.7525
1.00 0.9561 1.9529 1.7617
1.02 1.1607 2.0000 1.7801
1.04 1.3855 2.0487 1.8098
1.06 1.6205 2.1004 1.8513
1.08 1.8542 2.1563 1.9031
1.10 2.0766 2.2162 1.9621
1.12 2.2809 2.2783 2.0244
1.14 2.4637 2.3395 2.0857
1.16 2.6240 2.3956 2.1422
1.18 2.7613 2.4422 2.1914
1.20 2.8739 2.4760 2.2321
1.22 2.9586 2.4957 2.2654
1.24 3.0119 2.5027 2.2942
1.26 3.0318 2.5010 2.3228
1.28 3.0198 2.4965 2.3558
1.30 2.9815 2.4960 2.3974
1.32 2.9259 2.5056 2.4501
1.34 2.8636 2.5291 2.5143
1.36 2.8044 2.5673 2.5887
1.38 2.7560 2.6176 2.6701
1.40 2.7238 2.6749 2.7543
1.42 2.7114 2.7326 2.8368
1.44 2.7213 2.7847 2.9132
1.46 2.7542 2.8266 2.9799
1.48 2.8088 2.8564 3.0345
1.50 2.8808 2.8749 3.0761
1.52 2.9628 2.8848 3.1053
1.54 3.0464 2.8906 3.1243
1.56 3.1242 2.8972 3.1364
1.58 3.1922 2.9093 3.1454
1.60 3.2510 2.9306 3.1545
1.62 3.3055 2.9638 3.1660
1.64 3.3629 3.0096 3.1805
1.66 3.4300 3.0671 3.1972
1.68 3.5104 3.1339 3.2149
1.70 3.6036 3.2055 3.2324
1.72 3.7049 3.2767 3.2494
1.74 3.8071 3.3417 3.2664
1.76 3.9033 3.3953 3.2845
1.78 3.9886 3.4337 3.3045
1.80 4.0615 3.4555 3.3270
1.82 4.1228 3.4618 3.3515
1.84 4.1741 3.4559 3.3765
1.86 4.2159 3.4428 3.4001
1.88 4.2468 3.4270 3.4198
1.90 4.2644 3.4121 3.4339
1.92 4.2664 3.3995 3.4414
1.94 4.2520 3.3890 3.4426
1.96 4.2220 3.3789 3.4386
1.98 4.1788 3.3672 3.4314
2.00 4.1250 3.3524 3.4228
2.02 4.0633 3.3338 3.4139
2.04 3.9962 3.3115 3.4054
2.06 3.9261 3.2868 3.3976
2.08 3.8552 3.2613 3.3906
2.10 3.7859 3.2365 3.3850
2.12 3.7203 3.2138 3.3816
2.14 3.6599 3.1938 3.3806
2.16 3.6057 3.1768 3.3823
2.18 3.5586 3.1630 3.3858
2.20 3.5194 3.1520 3.3897
2.22 3.4895 3.1438 3.3927
2.24 3.4698 3.1377 3.3936
2.26 3.4606 3.1330 3.3919
2.28 3.4602 3.1288 3.3876
2.30 3.4654 3.1243 3.3809
2.32 3.4718 3.1193 3.3722
2.34 3.4757 3.1137 3.3617
2.36 3.4748 3.1083 3.3495
2.38 3.4699 3.1038 3.3358
2.40 3.4639 3.1011 3.3207
2.42 3.4609 3.1006 3.3042
2.44 3.4640 3.1019 3.2860
2.46 3.4744 3.1042 3.2656
2.48 3.4906 3.1064 3.2424
2.50 3.5090 3.1072 3.2159
2.52 3.5246 3.1058 3.1864
2.54 3.5325 3.1024 3.1551
2.56 3.5282 3.0979 3.1238
2.58 3.5085 3.0939 3.0946
2.60 3.4714 3.0918 3.0696
2.62 3.4167 3.0928 3.0501
2.64 3.3455 3.0974 3.0364
2.66 3.2608 3.1051 3.0280
2.68 3.1671 3.1152 3.0237
2.70 3.0700 3.1266 3.0219
2.72 2.9753 3.1381 3.0215
2.74 2.8884 3.1483 3.0215
2.76 2.8136 3.1561 3.0216
2.78 2.7538 3.1605 3.0215
2.80 2.7103 3.1610 3.0214
2.82 2.6830 3.1580 3.0213
2.84 2.6699 3.1523 3.0211
2.86 2.6674 3.1451 3.0205
2.88 2.6706 3.1376 3.0194
2.90 2.6745 3.1304 3.0172
2.92 2.6756 3.1240 3.0141
2.94 2.6732 3.1180 3.0101
2.96 2.6694 3.1122 3.0057
2.98 2.6682 3.1065 3.0019
3.00 2.6742 3.1013 2.9997
3.02 2.6902 3.0976 3.0002
3.04 2.7161 3.0967 3.0047
3.06 2.7494 3.1004 3.0146
3.08 2.7860 3.1097 3.0306
3.10 2.8218 3.1253 3.0532
3.12 2.8537 3.1467 3.0818
3.14 2.8808 3.1731 3.1150
3.16 2.9034 3.2030 3.1501
3.18 2.9227 3.2352 3.1843
3.20 2.9396 3.2685 3.2146
3.22 2.9547 3.3023 3.2388
3.24 2.9684 3.3363 3.2562
3.26 2.9813 3.3705 3.2679
3.28 2.9950 3.4047 3.2760
3.30 3.0118 3.4384 3.2840
3.32 3.0341 3.4706 3.2948
3.34 3.0640 3.5002 3.3109
3.36 3.1019 3.5267 3.3335
3.38 3.1465 3.5503 3.3620
3.40 3.1948 3.5718 3.3949
3.42 3.2426 3.5929 3.4296
3.44 3.2865 3.6151 3.4637
3.46 3.3242 3.6398 3.4950
3.48 3.3552 3.6673 3.5228
3.50 3.3813 3.6973 3.5475
3.52 3.4058 3.7289 3.5708
3.54 3.4328 3.7611 3.5950
3.56 3.4668 3.7931 3.6220
3.58 3.5114 3.8251 3.6530
3.60 3.5686 3.8572 3.6882
3.62 3.6376 3.8897 3.7267
3.64 3.7154 3.9220 3.7673
3.66 3.7966 3.9531 3.8083
3.68 3.8761 3.9814 3.8482
3.70 3.9501 4.0056 3.8860
3.72 4.0174 4.0251 3.9215
3.74 4.0796 4.0405 3.9548
3.76 4.1392 4.0535 3.9865
3.78 4.1977 4.0665 4.0172
3.80 4.2542 4.0818 4.0472
3.82 4.3057 4.1009 4.0763
3.84 4.3477 4.1244 4.1044
3.86 4.3772 4.1515 4.1315
3.88 4.3938 4.1808 4.1583
3.90 4.4004 4.2105 4.1859
3.92 4.4028 4.2388 4.2151
3.94 4.4071 4.2647 4.2462
3.96 4.4180 4.2874 4.2782
3.98 4.4367 4.3069 4.3089
4.00 4.4613 4.3234 4.3362
4.02 4.4873 4.3367 4.3580
4.04 4.5094 4.3469 4.3736
4.06 4.5232 4.3535 4.3833
4.08 4.5262 4.3561 4.3880
4.10 4.5181 4.3546 4.3883
4.12 4.5005 4.3493 4.3840
4.14 4.4761 4.3412 4.3743
4.16 4.4478 4.3314 4.3582
4.18 4.4185 4.3211 4.3351
4.20 4.3903 4.3112 4.3058
4.22 4.3641 4.3017 4.2722
4.24 4.3395 4.2920 4.2372
4.26 4.3154 4.2811 4.2039
4.28 4.2906 4.2679 4.1750
4.30 4.2645 4.2513 4.1519
4.32 4.2374 4.2313 4.1351
4.34 4.2116 4.2085 4.1242
4.36 4.1896 4.1847 4.1177
4.38 4.1742 4.1621 4.1144
4.40 4.1667 4.1432 4.1128
4.42 4.1665 4.1303 4.1116
4.44 4.1714 4.1249 4.1097
4.46 4.1776 4.1281 4.1061
4.48 4.1817 4.1402 4.1005
4.50 4.1818 4.1608 4.0931
4.52 4.1782 4.1884 4.0848
4.54 4.1730 4.2208 4.0775
4.56 4.1695 4.2547 4.0732
4.58 4.1705 4.2866 4.0736
4.60 4.1771 4.3131 4.0798
4.62 4.1885 4.3325 4.0916
4.64 4.2028 4.3446 4.1075
4.66 4.2182 4.3509 4.1255
4.68 4.2343 4.3533 4.1434
4.70 4.2528 4.3538 4.1597
4.72 4.2771 4.3531 4.1738
4.74 4.3104 4.3510 4.1859
4.76 4.3537 4.3466 4.1971
4.78 4.4037 4.3391 4.2080
4.80 4.4533 4.3287 4.2192
4.82 4.4934 4.3162 4.2304
4.84 4.5162 4.3035 4.2408
4.86 4.5181 4.2926 4.2495
```

Each is summed from zero, a row standing for 0.01 eV on either side, and the table gives the photon energy by which the area reaches each value. Areas are used since the mesh leaves spikes in the curve itself.

| Area under ε₂ from zero (eV) | Reached at rest by (eV) | At 300 K, pattern 1 (eV) | At 300 K, pattern 2 (eV) | Shift (meV) |
| --- | --- | --- | --- | --- |
| 0.01 | 0.874 | 0.087 | 0.013 | −824 ± 37 |
| 0.03 | 0.934 | 0.170 | 0.020 | −839 ± 75 |
| 0.1 | 1.023 | 0.294 | 0.037 | −857 ± 128 |
| 0.3 | 1.133 | 0.428 | 0.066 | −886 ± 181 |
| 1 | 1.378 | 0.834 | 0.156 | −883 ± 339 |
| 3 | 1.950 | 1.661 | 1.293 | −473 ± 184 |

The area in each window, in eV, shows how the motion changes the absorption there.

| Window (eV) | At rest | At 300 K |
| --- | --- | --- |
| 0.0 to 0.5 | 0.0000 | 1.0400 ± 0.6140 |
| 0.5 to 1.0 | 0.0755 | 0.8048 ± 0.0682 |
| 1.0 to 1.5 | 1.2619 | 1.2023 ± 0.0268 |
| 1.5 to 2.0 | 1.8740 | 1.6272 ± 0.0143 |
| 2.0 to 2.5 | 1.8020 | 1.6320 ± 0.0483 |
| 2.5 to 3.0 | 1.5022 | 1.5422 ± 0.0195 |
| 3.0 to 3.5 | 1.4990 | 1.6500 ± 0.0289 |
| 3.5 to 4.0 | 2.0092 | 1.9960 ± 0.0212 |
| 4.0 to 4.5 | 2.1674 | 2.1243 ± 0.0056 |

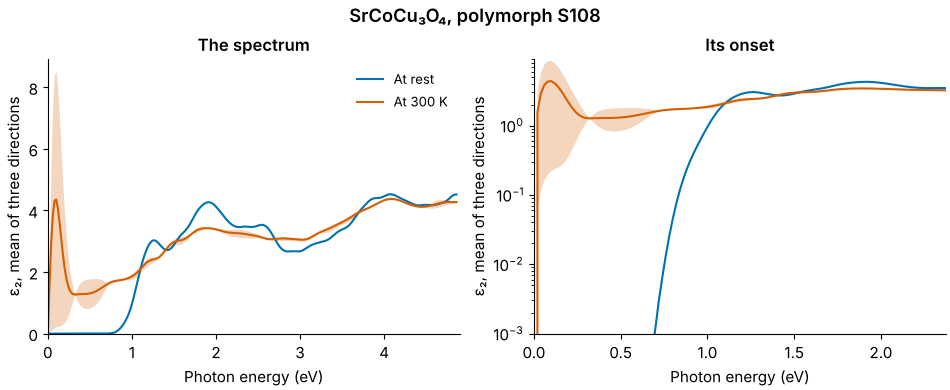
The imaginary part of the permittivity in a supercell of 72 atoms, at rest and displaced as at 300 K, on a linear and a logarithmic scale. The shading spans the two pairs of arrangements. Both curves have the same Gaussian smearing of 0.1 eV.

### Limits

In 1 of the 4 displaced arrangements the gap closes to 0.2 eV or less. Transitions across it, and among the levels that the smearing partly fills, give the weight near zero energy, which is beyond what frozen displacements can describe. The shifts count that weight, so they are only formal, and their bars don't cover this.

The mesh's least gap at rest is 0.90 eV, against 0.83 eV at the wave vectors where the gap's shift is followed. A mesh this coarse can leave false peaks in either curve, and no finer one was tried.

The smallest areas can follow the smearing's tail and each arrangement's outermost levels, whose least gaps on the mesh are 0.24, 0.85, 0.01 and 0.52 eV. Those depend on the supercell's size, so these shifts aren't the gap's.

Electrons and holes don't interact, the gap is that of r²SCAN+rVV10+U, and spin–orbit coupling, thermal expansion and polar waves longer than the supercell are left out.

The bars are half the difference between two pairs of arrangements, and at least one in the last digit. They cover sampling alone, and two pairs can agree by chance.

The displacements are those of PET-MAD's harmonic phonons, and DFT's restoring work on them is 1.11 times the harmonic one.

### Wall time and hardware

VASP, r²SCAN+rVV10+U with spin, self-consistent density and optical spectrum of a supercell of 72 atoms: 59 min of wall time in one run, on 60 virtual x86-64 CPUs of shared hosts, with one rank on each or on every other one
VASP, r²SCAN+rVV10+U with spin, self-consistent density and optical spectrum of a supercell of 72 atoms: a median of 78 min of wall time each (56 to 97 over 4 runs, to the nearest minute), on 16 virtual x86-64 CPUs of shared hosts

